# Simulated properties of K12Mg4Zn3Sn5F36, polymorph S57 (part 3 of 4)

The nominal charges in K12Mg4Zn3Sn5F36 are K +1, Mg +2, Zn +2, Sn +2 and F -1. A structure search gave the polymorphs and their orderings their names. “The learned potential” is the interatomic potential of that search. PET-MAD and PET-OMat are open learned potentials, and are named wherever they're used. Our DFT code, like VASP, is a plane-wave DFT code. These logs supplement a report on the compound, whose other calculations supply the inputs that aren't derived here.

## Molecular dynamics of K12Mg4Zn3Sn5F36, polymorph S57

Classical molecular dynamics in a learned interatomic potential, by velocity Verlet with stochastic rescaling of the velocities and of the cell, which sample the constant-temperature, constant-pressure ensemble. It asks whether the structure survives heat, where it melts, and how its atoms move. The nuclei are classical, which overstates the heat capacity and the expansion of light or stiffly bound atoms near room temperature, and understates their motion. The potential has no explicit electrons. The runs last tens of picoseconds in small boxes, so surviving them shows that nothing happens quickly, and says nothing of slow decomposition.

### The box

Relaxed again in the learned potential, the cell has 60 atoms, with a = 7.097, b = 11.271 and c = 12.149 Å, α = 72.2°, β = 79.9° and γ = 72.5°. Its volume is 14.640 Å³ per atom, 0.9% more than in r²SCAN+rVV10. This is the smallest cell with its shortest edges, and all directions below refer to it.

| Atom | Element | x | y | z |
| --- | --- | --- | --- | --- |
| 1 | F | 0.5725 | 0.1598 | 0.8719 |
| 2 | F | 0.1959 | 0.3854 | 0.6334 |
| 3 | F | 0.6341 | 0.3215 | 0.3772 |
| 4 | F | 0.2993 | 0.5264 | 0.1311 |
| 5 | F | 0.7039 | 0.3861 | 0.1310 |
| 6 | F | 0.1581 | 0.3066 | 0.8855 |
| 7 | F | 0.6026 | 0.2340 | 0.6313 |
| 8 | F | 0.2342 | 0.4512 | 0.3786 |
| 9 | F | 0.2081 | 0.7896 | 0.0060 |
| 10 | F | 0.2842 | 0.1282 | 0.7501 |
| 11 | F | 0.7184 | 0.0531 | 0.5008 |
| 12 | F | 0.3952 | 0.2681 | 0.2483 |
| 13 | F | 0.9723 | 0.7518 | 0.8863 |
| 14 | F | 0.3552 | 0.9404 | 0.5593 |
| 15 | F | 0.1417 | 0.9778 | 0.2069 |
| 16 | F | 0.1013 | 0.2317 | 0.1426 |
| 17 | F | 0.4651 | 0.0937 | 0.0914 |
| 18 | F | 0.9280 | 0.0145 | 0.8185 |
| 19 | F | 0.0064 | 0.8605 | 0.6664 |
| 20 | F | 0.0302 | 0.1625 | 0.3815 |
| 21 | F | 0.0207 | 0.4923 | 0.0092 |
| 22 | F | 0.6569 | 0.7151 | 0.7545 |
| 23 | F | 0.0947 | 0.6442 | 0.5050 |
| 24 | F | 0.8029 | 0.8584 | 0.3020 |
| 25 | F | 0.7528 | 0.4552 | 0.8817 |
| 26 | F | 0.3443 | 0.6865 | 0.6404 |
| 27 | F | 0.8316 | 0.6003 | 0.3696 |
| 28 | F | 0.5663 | 0.9086 | 0.9505 |
| 29 | F | 0.9100 | 0.6703 | 0.1385 |
| 30 | F | 0.3390 | 0.6012 | 0.8881 |
| 31 | F | 0.7777 | 0.5305 | 0.6249 |
| 32 | F | 0.4836 | 0.7446 | 0.4226 |
| 33 | F | 0.8403 | 0.1983 | 0.0052 |
| 34 | F | 0.4674 | 0.4199 | 0.7565 |
| 35 | F | 0.9322 | 0.3257 | 0.5187 |
| 36 | F | 0.5397 | 0.5740 | 0.2605 |
| 37 | Mg | 0.3740 | 0.2713 | 0.7557 |
| 38 | Mg | 0.4688 | 0.4218 | 0.2520 |
| 39 | Mg | 0.1220 | 0.6341 | 0.0167 |
| 40 | Mg | 0.9272 | 0.3454 | 0.0079 |
| 41 | K | 0.7807 | 0.1114 | 0.2564 |
| 42 | K | 0.2092 | 0.0441 | 0.9825 |
| 43 | K | 0.3261 | 0.1920 | 0.5084 |
| 44 | K | 0.1596 | 0.7261 | 0.2528 |
| 45 | K | 0.6175 | 0.6561 | 0.9935 |
| 46 | K | 0.0484 | 0.5725 | 0.7583 |
| 47 | K | 0.7259 | 0.8015 | 0.5267 |
| 48 | K | 0.6330 | 0.9620 | 0.7279 |
| 49 | K | 0.9697 | 0.4172 | 0.2565 |
| 50 | K | 0.4381 | 0.3447 | 0.0023 |
| 51 | K | 0.8808 | 0.2729 | 0.7561 |
| 52 | K | 0.4988 | 0.4977 | 0.5101 |
| 53 | Zn | 0.7994 | 0.2025 | 0.4968 |
| 54 | Zn | 0.5609 | 0.5705 | 0.7573 |
| 55 | Zn | 0.0135 | 0.4921 | 0.5050 |
| 56 | Sn | 0.1798 | 0.8593 | 0.7990 |
| 57 | Sn | 0.7348 | 0.0035 | 0.9964 |
| 58 | Sn | 0.2000 | 0.8419 | 0.5050 |
| 59 | Sn | 0.2910 | 0.0827 | 0.2599 |
| 60 | Sn | 0.6496 | 0.7539 | 0.2505 |

It was repeated 2×2×2 times, which gives 480 atoms and a box 13.5 Å wide at its narrowest. The time step was 2 fs, set by the lightest atom.

### Heating until it flows

Three independent runs began at 100 K and were heated at 20 K/ps at zero pressure, with the cell free to change size and shape. The first run's table has every element. Each row is a mean over 2 ps. An element's order is the projection of its 20 strongest Bragg amplitudes on those of the crystal at rest, Re Σ F(hkl) F₀(hkl)* / Σ |F₀(hkl)|². Vibration lowers it gently, and melting takes it to 0. Its move is the mean squared shift, in Å², of its atoms' mean positions since two rows before. The order counts as lost from where its mean over the atoms stays under 0.25, which sliding layers or turning groups can bring about too. The box flows from where every element's move stays over 1.5 Å².

| T (K) | Enthalpy (meV/atom) | V (Å³/atom) | F order | Mg order | K order | Zn order | Sn order | Mean order | F move | Mg move | K move | Zn move | Sn move |
| --- | --- | --- | --- | --- | --- | --- | --- | --- | --- | --- | --- | --- | --- |
| 120 | 0.0 | 14.784 | 0.97 | 1.00 | 0.98 | 1.00 | 0.99 | 0.98 | 0.00 | 0.00 | 0.00 | 0.00 | 0.00 |
| 160 | 10.5 | 14.781 | 0.95 | 0.99 | 0.98 | 0.99 | 0.99 | 0.97 | 0.00 | 0.00 | 0.00 | 0.00 | 0.00 |
| 200 | 20.1 | 14.889 | 0.95 | 0.99 | 0.97 | 0.99 | 0.99 | 0.96 | 0.00 | 0.00 | 0.00 | 0.00 | 0.00 |
| 240 | 30.9 | 14.955 | 0.93 | 0.99 | 0.96 | 0.99 | 0.98 | 0.95 | 0.00 | 0.00 | 0.00 | 0.00 | 0.00 |
| 280 | 40.7 | 14.984 | 0.92 | 0.99 | 0.96 | 0.99 | 0.98 | 0.94 | 0.00 | 0.00 | 0.00 | 0.00 | 0.00 |
| 320 | 53.2 | 15.017 | 0.91 | 0.98 | 0.95 | 0.99 | 0.98 | 0.93 | 0.00 | 0.00 | 0.00 | 0.00 | 0.00 |
| 360 | 63.6 | 15.078 | 0.89 | 0.98 | 0.94 | 0.99 | 0.97 | 0.92 | 0.00 | 0.00 | 0.00 | 0.00 | 0.00 |
| 400 | 74.4 | 15.079 | 0.89 | 0.98 | 0.94 | 0.99 | 0.96 | 0.91 | 0.00 | 0.00 | 0.00 | 0.00 | 0.00 |
| 440 | 83.6 | 15.167 | 0.88 | 0.97 | 0.93 | 0.98 | 0.97 | 0.91 | 0.02 | 0.00 | 0.00 | 0.00 | 0.01 |
| 480 | 96.4 | 15.194 | 0.86 | 0.97 | 0.92 | 0.98 | 0.96 | 0.89 | 0.01 | 0.00 | 0.00 | 0.00 | 0.01 |
| 520 | 107.3 | 15.246 | 0.85 | 0.97 | 0.91 | 0.98 | 0.95 | 0.88 | 0.00 | 0.00 | 0.00 | 0.00 | 0.00 |
| 560 | 115.5 | 15.412 | 0.84 | 0.97 | 0.91 | 0.98 | 0.95 | 0.88 | 0.02 | 0.00 | 0.00 | 0.01 | 0.01 |
| 600 | 128.3 | 15.499 | 0.82 | 0.96 | 0.90 | 0.97 | 0.95 | 0.87 | 0.02 | 0.00 | 0.00 | 0.00 | 0.01 |
| 640 | 142.0 | 15.478 | 0.81 | 0.96 | 0.89 | 0.97 | 0.94 | 0.85 | 0.02 | 0.00 | 0.00 | 0.00 | 0.01 |
| 680 | 149.9 | 15.528 | 0.79 | 0.96 | 0.87 | 0.97 | 0.93 | 0.84 | 0.04 | 0.00 | 0.01 | 0.01 | 0.02 |
| 720 | 155.0 | 15.513 | 0.76 | 0.95 | 0.87 | 0.96 | 0.92 | 0.82 | 0.07 | 0.01 | 0.01 | 0.02 | 0.03 |
| 760 | 178.1 | 15.776 | 0.74 | 0.94 | 0.85 | 0.95 | 0.92 | 0.80 | 0.06 | 0.01 | 0.01 | 0.01 | 0.02 |
| 800 | 188.7 | 15.870 | 0.75 | 0.94 | 0.85 | 0.96 | 0.91 | 0.81 | 0.07 | 0.01 | 0.01 | 0.02 | 0.03 |
| 840 | 195.0 | 15.835 | 0.75 | 0.94 | 0.85 | 0.96 | 0.92 | 0.80 | 0.05 | 0.01 | 0.01 | 0.01 | 0.02 |
| 880 | 210.9 | 15.901 | 0.72 | 0.94 | 0.85 | 0.95 | 0.92 | 0.79 | 0.04 | 0.01 | 0.01 | 0.01 | 0.02 |
| 920 | 220.6 | 15.906 | 0.73 | 0.93 | 0.83 | 0.95 | 0.90 | 0.79 | 0.04 | 0.01 | 0.01 | 0.01 | 0.02 |
| 960 | 226.6 | 16.219 | 0.70 | 0.93 | 0.81 | 0.94 | 0.89 | 0.77 | 0.11 | 0.01 | 0.01 | 0.01 | 0.03 |
| 1000 | 249.2 | 16.238 | 0.66 | 0.92 | 0.80 | 0.93 | 0.87 | 0.73 | 0.15 | 0.01 | 0.02 | 0.02 | 0.03 |
| 1040 | 261.0 | 16.335 | 0.65 | 0.92 | 0.80 | 0.92 | 0.87 | 0.73 | 0.15 | 0.01 | 0.02 | 0.02 | 0.04 |
| 1080 | 277.2 | 16.483 | 0.61 | 0.90 | 0.77 | 0.90 | 0.84 | 0.69 | 0.28 | 0.03 | 0.05 | 0.04 | 0.10 |
| 1120 | 302.4 | 16.800 | 0.58 | 0.88 | 0.75 | 0.90 | 0.78 | 0.66 | 0.46 | 0.03 | 0.06 | 0.04 | 0.25 |
| 1160 | 321.3 | 17.082 | 0.51 | 0.85 | 0.69 | 0.87 | 0.74 | 0.61 | 0.49 | 0.06 | 0.12 | 0.12 | 0.27 |
| 1200 | 333.4 | 17.319 | 0.41 | 0.81 | 0.62 | 0.81 | 0.66 | 0.52 | 1.19 | 0.15 | 0.23 | 0.21 | 0.57 |
| 1240 | 354.9 | 17.797 | 0.38 | 0.78 | 0.61 | 0.79 | 0.69 | 0.50 | 1.79 | 0.15 | 0.21 | 0.32 | 0.43 |
| 1280 | 382.1 | 18.840 | 0.20 | 0.59 | 0.39 | 0.59 | 0.50 | 0.31 | 3.42 | 0.61 | 0.72 | 0.77 | 0.80 |
| 1320 | 432.8 | 20.379 | 0.03 | 0.24 | 0.13 | 0.30 | 0.29 | 0.10 | 7.19 | 3.49 | 4.17 | 2.60 | 3.84 |
| 1360 | 456.7 | 21.903 | 0.02 | 0.14 | 0.02 | 0.04 | 0.06 | 0.03 | 12.16 | 5.82 | 10.99 | 7.19 | 9.67 |
| 1400 | 467.1 | 22.024 | 0.01 | 0.08 | 0.02 | 0.04 | 0.04 | 0.02 | 13.29 | 6.07 | 13.60 | 9.94 | 9.24 |
| 1440 | 487.8 | 22.889 | 0.00 | 0.03 | 0.01 | 0.01 | 0.00 | 0.01 | 18.07 | 10.21 | 13.60 | 9.57 | 12.65 |
| 1480 | 494.4 | 23.198 | 0.01 | 0.01 | 0.01 | 0.02 | 0.03 | 0.02 | 18.37 | 11.56 | 16.33 | 7.58 | 15.95 |
| 1520 | 506.4 | 23.738 | 0.00 | 0.00 | 0.01 | 0.04 | 0.01 | 0.01 | 18.39 | 9.05 | 19.61 | 11.02 | 18.06 |

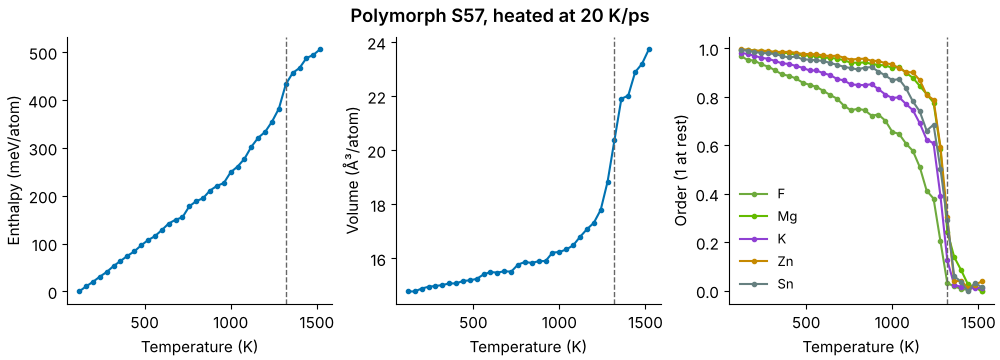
The enthalpy (from the first point), volume and each element's order as polymorph S57 is heated at 20 K/ps in the learned potential. The dashed line, at 1320 K, is where the order's mean over the atoms falls under 0.25 for good.

Heated at 20 K/ps, the crystal lost its order at about 1320 K and flowed from there. A perfect crystal with no surface superheats at this rate, so it would melt below where it flowed.

Another run, with the order's mean over the atoms, and the least move among the elements:

| T (K) | Enthalpy (meV/atom) | V (Å³/atom) | Mean order | Move |
| --- | --- | --- | --- | --- |
| 120 | 0.0 | 14.793 | 0.97 | 0.00 |
| 160 | 9.0 | 14.818 | 0.97 | 0.00 |
| 200 | 20.1 | 14.908 | 0.96 | 0.00 |
| 240 | 31.1 | 14.915 | 0.95 | 0.00 |
| 280 | 41.6 | 14.966 | 0.94 | 0.00 |
| 320 | 54.0 | 15.015 | 0.93 | 0.00 |
| 360 | 62.8 | 15.095 | 0.92 | 0.00 |
| 400 | 73.6 | 15.186 | 0.90 | 0.01 |
| 440 | 85.8 | 15.171 | 0.89 | 0.00 |
| 480 | 91.7 | 15.151 | 0.89 | 0.00 |
| 520 | 99.9 | 15.228 | 0.89 | 0.00 |
| 560 | 115.5 | 15.305 | 0.88 | 0.01 |
| 600 | 127.6 | 15.343 | 0.86 | 0.01 |
| 640 | 138.5 | 15.538 | 0.86 | 0.00 |
| 680 | 145.5 | 15.434 | 0.85 | 0.00 |
| 720 | 159.9 | 15.563 | 0.83 | 0.00 |
| 760 | 174.3 | 15.735 | 0.82 | 0.00 |
| 800 | 185.1 | 15.857 | 0.80 | 0.00 |
| 840 | 199.9 | 15.837 | 0.80 | 0.01 |
| 880 | 207.0 | 15.994 | 0.79 | 0.01 |
| 920 | 221.6 | 16.006 | 0.77 | 0.01 |
| 960 | 231.4 | 15.943 | 0.76 | 0.01 |
| 1000 | 251.9 | 16.330 | 0.74 | 0.01 |
| 1040 | 261.8 | 16.352 | 0.72 | 0.01 |
| 1080 | 270.6 | 16.414 | 0.71 | 0.02 |
| 1120 | 277.9 | 16.406 | 0.71 | 0.01 |
| 1160 | 296.0 | 16.744 | 0.68 | 0.03 |
| 1200 | 326.5 | 17.146 | 0.61 | 0.07 |
| 1240 | 340.0 | 17.649 | 0.53 | 0.14 |
| 1280 | 364.2 | 17.966 | 0.50 | 0.14 |
| 1320 | 410.8 | 19.346 | 0.24 | 1.15 |
| 1360 | 437.6 | 20.980 | 0.04 | 4.62 |
| 1400 | 456.4 | 21.943 | 0.00 | 8.10 |
| 1440 | 485.1 | 22.752 | 0.00 | 7.69 |
| 1480 | 494.6 | 23.280 | 0.00 | 11.37 |
| 1520 | 516.2 | 24.062 | 0.00 | 14.82 |

Another run, with the order's mean over the atoms, and the least move among the elements:

| T (K) | Enthalpy (meV/atom) | V (Å³/atom) | Mean order | Move |
| --- | --- | --- | --- | --- |
| 120 | 0.0 | 14.762 | 0.98 | 0.00 |
| 160 | 10.9 | 14.842 | 0.96 | 0.00 |
| 200 | 21.1 | 14.897 | 0.95 | 0.00 |
| 240 | 32.2 | 14.932 | 0.94 | 0.00 |
| 280 | 41.2 | 15.007 | 0.94 | 0.00 |
| 320 | 53.2 | 15.113 | 0.93 | 0.00 |
| 360 | 63.4 | 15.118 | 0.92 | 0.00 |
| 400 | 74.0 | 15.233 | 0.91 | 0.00 |
| 440 | 85.3 | 15.255 | 0.90 | 0.00 |
| 480 | 97.3 | 15.298 | 0.88 | 0.00 |
| 520 | 103.7 | 15.230 | 0.88 | 0.00 |
| 560 | 115.4 | 15.360 | 0.87 | 0.00 |
| 600 | 126.5 | 15.357 | 0.86 | 0.01 |
| 640 | 140.5 | 15.554 | 0.85 | 0.00 |
| 680 | 153.8 | 15.665 | 0.84 | 0.00 |
| 720 | 160.3 | 15.608 | 0.83 | 0.00 |
| 760 | 172.5 | 15.615 | 0.82 | 0.00 |
| 800 | 184.4 | 15.774 | 0.81 | 0.00 |
| 840 | 194.2 | 15.861 | 0.79 | 0.01 |
| 880 | 204.8 | 15.795 | 0.78 | 0.01 |
| 920 | 222.9 | 15.880 | 0.78 | 0.02 |
| 960 | 239.9 | 16.233 | 0.76 | 0.01 |
| 1000 | 248.3 | 16.088 | 0.75 | 0.02 |
| 1040 | 254.6 | 16.128 | 0.73 | 0.01 |
| 1080 | 268.2 | 16.278 | 0.73 | 0.02 |
| 1120 | 286.9 | 16.578 | 0.71 | 0.02 |
| 1160 | 302.0 | 16.737 | 0.69 | 0.02 |
| 1200 | 313.8 | 16.767 | 0.67 | 0.01 |
| 1240 | 336.2 | 17.100 | 0.61 | 0.03 |
| 1280 | 367.4 | 17.831 | 0.48 | 0.12 |
| 1320 | 403.9 | 19.115 | 0.26 | 0.61 |
| 1360 | 443.4 | 20.790 | 0.05 | 3.86 |
| 1400 | 470.4 | 22.262 | 0.00 | 6.54 |
| 1440 | 489.8 | 23.494 | 0.00 | 6.68 |
| 1480 | 512.3 | 24.547 | 0.00 | 6.98 |
| 1520 | 531.0 | 25.199 | 0.00 | 9.11 |

Read in the same way, the runs give:

| Run | Order lost (K) | Flows (K) |
| --- | --- | --- |
| 1 | 1320 | 1320 |
| 2 | 1320 | 1360 |
| 3 | 1360 | 1360 |

Over 3 independent heating runs the order was lost at 1333 ± 20 K. That error is the runs' scatter, and leaves out the potential's own. It is the standard error of the mean, or half the step between rows if that is larger.

### The crystal beside its own melt

A second copy of the box was melted, and cooled to 960 K. That melt and the crystal were each followed there for 8 ps at zero pressure. The enthalpy is from the crystal at rest. Errors are from five blocks, and are doubled, since blocks so short are correlated.

|  | Enthalpy (meV/atom) | V (Å³/atom) |
| --- | --- | --- |
| Crystal | 264.4 ± 6.3 | 16.198 ± 0.188 |
| Melt | 363.3 ± 6.4 | 21.122 ± 0.174 |

So the heat of melting at that temperature is 363.3 − 264.4 = 99 ± 9 meV per atom, and the volume changes by 21.122/16.198 − 1 = 30%. A melt that is thick at that temperature may not have had time to settle, which those errors leave out.

A surface takes away the barrier to melting, so such a melt was stacked on a slab of the crystal 43.2 Å thick, cut across the b axis where that leaves the least dipole. That gave 1440 atoms, 73.0 Å long, with two interfaces of 361 Å². Copies settled for 4 ps at each temperature and then ran for 40 ps at zero pressure. Melting takes up heat and freezing gives it out, so the enthalpy shows which side grows. The table has it in meV per atom, from the mean of each run's first three values.

| Time (ps) | 760 K | 860 K | 950 K | 1050 K | 1140 K | 1240 K |
| --- | --- | --- | --- | --- | --- | --- |
| 1 | 0.4 | 0.6 | -2.0 | 0.5 | -5.6 | -8.0 |
| 3 | -0.5 | -0.1 | 1.7 | -0.3 | -1.2 | 0.3 |
| 5 | 0.2 | -0.5 | 0.3 | -0.2 | 6.7 | 7.7 |
| 7 | -2.2 | 0.5 | -5.8 | -0.5 | 17.3 | 21.0 |
| 9 | -0.9 | 0.6 | -1.3 | 1.5 | 16.5 | 32.5 |
| 11 | -2.4 | 2.0 | -3.9 | 3.3 | 16.1 | 38.3 |
| 13 | -5.6 | -1.1 | 2.3 | 1.8 | 22.0 | 41.1 |
| 15 | -2.9 | -0.3 | 0.2 | -0.3 | 30.1 | 44.9 |
| 17 | -2.5 | -3.4 | 1.7 | 0.8 | 42.1 | 45.6 |
| 19 | -3.5 | -4.8 | 1.6 | 7.1 | 45.4 | 42.0 |
| 21 | -3.9 | -6.1 | 7.0 | 11.4 | 45.3 | 39.7 |
| 23 | -6.9 | -2.6 | -3.1 | 13.6 | 43.8 | 41.5 |
| 25 | -6.8 | -0.9 | 3.9 | 10.4 | 40.4 | 44.3 |
| 27 | -10.2 | -4.8 | 1.1 | 11.5 | 37.8 | 46.5 |
| 29 | -9.9 | -2.1 | 0.1 | 13.1 | 37.1 | 50.5 |
| 31 | -8.7 | -4.8 | 4.3 | 9.5 | 37.2 | 44.5 |
| 33 | -4.1 | -3.2 | 2.6 | 14.9 | 45.2 | 42.5 |
| 35 | -5.4 | -2.3 | 0.4 | 16.4 | 41.3 | 43.6 |
| 37 | -4.0 | -2.2 | -5.4 | 25.3 | 43.2 | 42.6 |
| 39 | -6.7 | 0.0 | -1.9 | 23.9 | 44.4 | 43.1 |

The mean of the last three values, over the heat of melting of 99 meV per atom, is the run's rise, which is about the share of the box that melted between those times. It misses what melted sooner, so it can be small in a hot run whose slab has gone. Its error is from the scatter between successive values, taken 1.6 times since they are correlated. The table also gives the share of each element's atoms in the slab that ended within 1.5 Å of where they began, and the share of the melt's atoms within 0.7 Å of the crystal's lattice, carried on beyond its faces, at the start and at the end. A run melts if its rise is over 6% and over twice its error. If instead no element kept 30% of its places, its slab counts as gone, by melting while it settled, provided that a colder run melted. Otherwise it has only left its places, as sliding would do too. It grows if half the melt ends on the lattice, or if the enthalpy fell by 6% and the share on the lattice rose by 10 points, since a cold melt also gives out heat by relaxing.

| T (K) | Rise (%) | F kept (%) | Mg kept (%) | K kept (%) | Zn kept (%) | Sn kept (%) | Melt on the lattice (%) | Verdict |
| --- | --- | --- | --- | --- | --- | --- | --- | --- |
| 760 | -5 ± 2 | 93 | 100 | 97 | 100 | 92 | 5 to 5 | steady |
| 860 | -2 ± 2 | 84 | 100 | 96 | 100 | 84 | 5 to 5 | steady |
| 950 | -2 ± 4 | 78 | 100 | 92 | 94 | 88 | 5 to 6 | steady |
| 1050 | 22 ± 3 | 45 | 73 | 69 | 71 | 64 | 5 to 4 | melts |
| 1140 | 43 ± 4 | 1 | 0 | 1 | 0 | 2 | 3 to 2 | melts |
| 1240 | 44 ± 5 | 1 | 0 | 1 | 4 | 0 | 3 to 4 | melts |

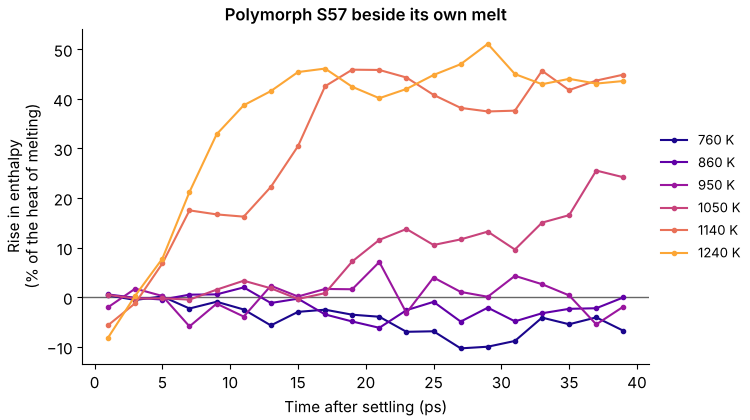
The enthalpy of a box of polymorph S57 and its melt against time, at 6 temperatures, from each run's start and as a share of the heat of melting. A rising line is melting, and a falling one is growth or a relaxing melt. A level line is a slab that neither melts nor grows, or one that has already gone.

Beside its own melt it melted from 1050 K, and at 950 K did not clearly melt in 40 ps. It was never seen to grow, so the melting point may be well below 1050 K, and below runs in which the slab stood. A complex crystal grows far more slowly than it melts, and a slab this thin can melt a little below the bulk. This is melting to a liquid of the same composition, and a real sample may first split into other compounds, which takes longer than any of these runs.

### Runs at fixed temperatures

Independent runs began from the crystal at rest. Each settled for 10 ps and was measured for 20 ps at zero pressure, and then ran for 20 ps in its mean cell with a weak thermostat, so that the vibrations are undisturbed. The temperatures were chosen from the runs above. The enthalpy is measured from the crystal at rest, and errors are from five blocks.

| T set (K) | T found (K) | Enthalpy (meV/atom) | V (Å³/atom) | a (Å) | b (Å) | c (Å) | α (°) | β (°) | γ (°) |
| --- | --- | --- | --- | --- | --- | --- | --- | --- | --- |
| 300 | 302 | 79.5 ± 0.3 | 15.034 ± 0.006 | 7.181 ± 0.008 | 11.368 ± 0.007 | 12.252 ± 0.006 | 71.97 ± 0.10 | 79.65 ± 0.06 | 72.33 ± 0.10 |
| 475 | 480 | 127.9 ± 0.6 | 15.300 ± 0.010 | 7.203 ± 0.008 | 11.476 ± 0.011 | 12.337 ± 0.020 | 71.70 ± 0.16 | 79.64 ± 0.18 | 72.23 ± 0.11 |
| 650 | 642 | 172.9 ± 1.4 | 15.553 ± 0.031 | 7.247 ± 0.004 | 11.517 ± 0.019 | 12.389 ± 0.013 | 71.86 ± 0.11 | 79.53 ± 0.07 | 72.61 ± 0.14 |
| 800 | 802 | 220.3 ± 2.0 | 15.833 ± 0.022 | 7.298 ± 0.008 | 11.536 ± 0.018 | 12.507 ± 0.008 | 71.78 ± 0.12 | 79.86 ± 0.09 | 72.54 ± 0.11 |
| 975 | 970 | 273.3 ± 1.1 | 16.242 ± 0.038 | 7.354 ± 0.007 | 11.706 ± 0.039 | 12.603 ± 0.028 | 71.79 ± 0.22 | 79.00 ± 0.63 | 72.02 ± 0.21 |

A run that is still changing shows a drift. These are successive tenths of each measured stretch, as the enthalpy in meV per atom and V in Å³ per atom.

| Tenth | 300 K | 475 K | 650 K | 800 K | 975 K |
| --- | --- | --- | --- | --- | --- |
| 1 | 81.1, 15.031 | 127.3, 15.312 | 175.1, 15.735 | 215.5, 15.907 | 276.7, 16.098 |
| 2 | 80.6, 15.057 | 125.6, 15.248 | 174.4, 15.606 | 209.7, 15.850 | 274.1, 16.201 |
| 3 | 77.9, 15.037 | 129.8, 15.298 | 168.2, 15.525 | 220.1, 15.799 | 272.4, 16.277 |
| 4 | 79.9, 15.046 | 125.8, 15.354 | 169.9, 15.519 | 222.1, 15.828 | 275.9, 16.303 |
| 5 | 79.6, 15.016 | 128.6, 15.309 | 170.7, 15.563 | 220.0, 15.848 | 277.6, 16.301 |
| 6 | 79.3, 15.038 | 130.8, 15.314 | 170.1, 15.550 | 226.2, 15.788 | 273.6, 16.409 |
| 7 | 79.6, 15.042 | 128.4, 15.324 | 173.2, 15.532 | 215.8, 15.692 | 267.2, 16.202 |
| 8 | 78.5, 14.984 | 129.0, 15.295 | 174.5, 15.477 | 224.8, 15.844 | 272.5, 16.141 |
| 9 | 79.1, 15.025 | 126.4, 15.314 | 180.1, 15.527 | 224.7, 15.870 | 274.8, 16.237 |
| 10 | 79.3, 15.063 | 127.0, 15.231 | 172.6, 15.493 | 224.0, 15.904 | 268.1, 16.250 |

Straight lines were put through the runs at 300, 475, 650, 800 and 975 K. They take the two coldest runs, and further ones for as long as the framework stands, no element diffuses and the relaxed frame stays within 3 meV per atom of the coldest's (below). A line's slope is Σ (T − T̄) y / Σ (T − T̄)², where T is the temperature found and Σ (T − T̄)² = 274989 K². With y = ln V, the volume's expansion is 31.295/274989 = 114 ± 6 × 10⁻⁶/K. The same for a, b and c gives 37 ± 3, 39 ± 7 and 42 ± 3 × 10⁻⁶/K. With y the enthalpy in meV, the heat capacity is 79581/274989 = 0.2894 meV/K per atom, or 3.36 ± 0.06 k. The errors are from the blocks' errors, or from the points' scatter about the line where that is larger. These are means over that range with classical nuclei, and a classical harmonic crystal has exactly 3 k.

### Whether it survives

The last frame of each run was relaxed at 0 K, cell and all. A crystal that only vibrated returns to its starting energy, one that gathered defects ends above it, and an end below it is a lower structure or distortion that this box can hold. The framework counts as standing if the order's mean over the atoms is over 0.2 and some element's is over 0.3.

| T (K) | F order | Mg order | K order | Zn order | Sn order | Mean order | Relaxed energy (meV/atom) | Relaxed V (Å³/atom) | Atoms off their sites |
| --- | --- | --- | --- | --- | --- | --- | --- | --- | --- |
| 300 | 0.91 | 0.98 | 0.95 | 0.99 | 0.98 | 0.93 | 0.0 | 14.641 | 0 |
| 475 | 0.85 | 0.97 | 0.92 | 0.98 | 0.96 | 0.89 | 0.1 | 14.616 | 1 F |
| 650 | 0.80 | 0.96 | 0.88 | 0.97 | 0.94 | 0.85 | 0.0 | 14.640 | 0 |
| 800 | 0.76 | 0.95 | 0.85 | 0.96 | 0.92 | 0.81 | 0.1 | 14.617 | 1 F |
| 975 | 0.66 | 0.92 | 0.80 | 0.93 | 0.87 | 0.73 | 2.7 | 14.566 | 7 F |

The framework stood for 50 ps at 300, 475, 650, 800 and 975 K. Relaxed at 0 K, the last frame from 300 and 650 K returned to the starting structure. That from 975 K ended 2.7 meV per atom above the starting structure, with 7 atoms more than 0.7 Å from any starting site of their element. That from 800 K ended level with the starting structure, with 1 atom more than 0.7 Å from any starting site of its element, and 475 K gave such a state too. F changed place at 975 K without travelling far, whether by hops, by groups that turn or by a part that slid.

### Thermal motion

The atoms' paths were followed over the last 40 ps of each run.

The mean squared displacement of F, in Å²:

| Time (ps) | 300 K | 475 K | 650 K | 800 K | 975 K |
| --- | --- | --- | --- | --- | --- |
| 0.05 | 0.061 | 0.097 | 0.133 | 0.165 | 0.202 |
| 0.10 | 0.107 | 0.172 | 0.238 | 0.304 | 0.382 |
| 0.15 | 0.116 | 0.191 | 0.267 | 0.349 | 0.455 |
| 0.25 | 0.117 | 0.193 | 0.274 | 0.367 | 0.506 |
| 0.45 | 0.111 | 0.186 | 0.271 | 0.372 | 0.540 |
| 0.75 | 0.104 | 0.180 | 0.261 | 0.369 | 0.553 |
| 1.35 | 0.108 | 0.184 | 0.274 | 0.386 | 0.578 |
| 2.30 | 0.106 | 0.187 | 0.280 | 0.412 | 0.644 |
| 4.00 | 0.109 | 0.198 | 0.288 | 0.436 | 0.751 |
| 6.00 | 0.111 | 0.193 | 0.291 | 0.447 | 0.833 |
| 8.00 | 0.111 | 0.203 | 0.302 | 0.463 | 0.903 |
| 10.00 | 0.113 | 0.204 | 0.307 | 0.456 | 0.967 |
| 12.00 | 0.119 | 0.202 | 0.314 | 0.473 | 1.058 |
| 14.00 | 0.115 | 0.203 | 0.312 | 0.457 | 1.119 |
| 16.00 | 0.121 | 0.201 | 0.308 | 0.464 | 1.193 |

The mean squared displacement of Mg, in Å²:

| Time (ps) | 300 K | 475 K | 650 K | 800 K | 975 K |
| --- | --- | --- | --- | --- | --- |
| 0.05 | 0.032 | 0.052 | 0.073 | 0.092 | 0.115 |
| 0.10 | 0.038 | 0.064 | 0.091 | 0.122 | 0.161 |
| 0.15 | 0.048 | 0.081 | 0.115 | 0.157 | 0.209 |
| 0.25 | 0.047 | 0.081 | 0.120 | 0.167 | 0.236 |
| 0.45 | 0.048 | 0.081 | 0.123 | 0.172 | 0.251 |
| 0.75 | 0.043 | 0.074 | 0.111 | 0.161 | 0.245 |
| 1.35 | 0.044 | 0.073 | 0.110 | 0.152 | 0.218 |
| 2.30 | 0.043 | 0.074 | 0.108 | 0.157 | 0.230 |
| 4.00 | 0.044 | 0.077 | 0.110 | 0.165 | 0.248 |
| 6.00 | 0.045 | 0.076 | 0.110 | 0.168 | 0.224 |
| 8.00 | 0.044 | 0.077 | 0.111 | 0.162 | 0.232 |
| 10.00 | 0.043 | 0.079 | 0.116 | 0.153 | 0.239 |
| 12.00 | 0.045 | 0.077 | 0.111 | 0.163 | 0.237 |
| 14.00 | 0.045 | 0.080 | 0.114 | 0.164 | 0.226 |
| 16.00 | 0.044 | 0.074 | 0.112 | 0.164 | 0.252 |

The mean squared displacement of K, in Å²:

| Time (ps) | 300 K | 475 K | 650 K | 800 K | 975 K |
| --- | --- | --- | --- | --- | --- |
| 0.05 | 0.042 | 0.066 | 0.089 | 0.111 | 0.133 |
| 0.10 | 0.113 | 0.179 | 0.243 | 0.304 | 0.369 |
| 0.15 | 0.141 | 0.228 | 0.314 | 0.401 | 0.500 |
| 0.25 | 0.102 | 0.174 | 0.249 | 0.334 | 0.456 |
| 0.45 | 0.108 | 0.179 | 0.254 | 0.340 | 0.470 |
| 0.75 | 0.099 | 0.168 | 0.237 | 0.319 | 0.452 |
| 1.35 | 0.100 | 0.165 | 0.238 | 0.314 | 0.430 |
| 2.30 | 0.098 | 0.164 | 0.237 | 0.315 | 0.437 |
| 4.00 | 0.101 | 0.166 | 0.235 | 0.318 | 0.454 |
| 6.00 | 0.100 | 0.167 | 0.236 | 0.316 | 0.448 |
| 8.00 | 0.100 | 0.165 | 0.238 | 0.324 | 0.457 |
| 10.00 | 0.100 | 0.172 | 0.244 | 0.324 | 0.438 |
| 12.00 | 0.101 | 0.171 | 0.239 | 0.313 | 0.451 |
| 14.00 | 0.101 | 0.169 | 0.248 | 0.327 | 0.455 |
| 16.00 | 0.101 | 0.157 | 0.242 | 0.327 | 0.476 |

The mean squared displacement of Zn, in Å²:

| Time (ps) | 300 K | 475 K | 650 K | 800 K | 975 K |
| --- | --- | --- | --- | --- | --- |
| 0.05 | 0.021 | 0.034 | 0.046 | 0.058 | 0.070 |
| 0.10 | 0.047 | 0.078 | 0.107 | 0.139 | 0.175 |
| 0.15 | 0.054 | 0.094 | 0.136 | 0.183 | 0.242 |
| 0.25 | 0.053 | 0.094 | 0.143 | 0.205 | 0.299 |
| 0.45 | 0.049 | 0.085 | 0.128 | 0.182 | 0.282 |
| 0.75 | 0.045 | 0.083 | 0.122 | 0.179 | 0.285 |
| 1.35 | 0.047 | 0.081 | 0.123 | 0.173 | 0.261 |
| 2.30 | 0.045 | 0.080 | 0.124 | 0.176 | 0.270 |
| 4.00 | 0.046 | 0.088 | 0.120 | 0.179 | 0.274 |
| 6.00 | 0.048 | 0.083 | 0.121 | 0.190 | 0.284 |
| 8.00 | 0.047 | 0.086 | 0.124 | 0.185 | 0.293 |
| 10.00 | 0.046 | 0.080 | 0.133 | 0.184 | 0.285 |
| 12.00 | 0.049 | 0.087 | 0.126 | 0.186 | 0.290 |
| 14.00 | 0.049 | 0.088 | 0.129 | 0.179 | 0.277 |
| 16.00 | 0.049 | 0.085 | 0.130 | 0.176 | 0.304 |

The mean squared displacement of Sn, in Å²:

| Time (ps) | 300 K | 475 K | 650 K | 800 K | 975 K |
| --- | --- | --- | --- | --- | --- |
| 0.05 | 0.014 | 0.022 | 0.029 | 0.037 | 0.044 |
| 0.10 | 0.040 | 0.065 | 0.087 | 0.112 | 0.138 |
| 0.15 | 0.065 | 0.107 | 0.144 | 0.189 | 0.239 |
| 0.25 | 0.089 | 0.153 | 0.208 | 0.285 | 0.386 |
| 0.45 | 0.071 | 0.123 | 0.181 | 0.262 | 0.421 |
| 0.75 | 0.063 | 0.111 | 0.161 | 0.232 | 0.389 |
| 1.35 | 0.068 | 0.116 | 0.169 | 0.237 | 0.380 |
| 2.30 | 0.065 | 0.113 | 0.167 | 0.241 | 0.407 |
| 4.00 | 0.068 | 0.119 | 0.164 | 0.246 | 0.448 |
| 6.00 | 0.067 | 0.117 | 0.167 | 0.258 | 0.447 |
| 8.00 | 0.065 | 0.117 | 0.172 | 0.258 | 0.468 |
| 10.00 | 0.066 | 0.118 | 0.176 | 0.262 | 0.435 |
| 12.00 | 0.069 | 0.117 | 0.181 | 0.251 | 0.443 |
| 14.00 | 0.068 | 0.120 | 0.168 | 0.255 | 0.481 |
| 16.00 | 0.073 | 0.110 | 0.181 | 0.250 | 0.472 |

U is the variance of an atom's position along one direction, for the atoms that kept to one site, with their mean position over each picosecond within 1 Å of it, and B = 8π²U is the thermal factor that diffraction would measure. Their errors are from the scatter among copies of one site, and from how far the run was off its temperature, and are doubled, since the copies don't move independently. The counts and the furthest move compare an atom's mean position in the last picosecond with that in the first, so they leave out vibration and fast turning. D is a sixth of the slope of the mean squared displacement, between a tenth and four tenths of the run. It is resolved if it's over three times its error, from resampling the atoms, and ten atoms went beyond 2 Å, or if it's over twice its error and five went beyond 6 Å. The element then diffuses if two went beyond 6 Å, and otherwise D is an upper limit. Short of that, it changes place if any atom went beyond 2 Å, and strays if over a quarter of its atoms didn't keep to one site. Otherwise it vibrates, off its site if half its atoms ended over 0.5 Å from any.

| T (K) | Element | Atoms | Kept one site | Median from a site (Å) | U (Å²) | B (Å²) | Over 2 Å | Over 6 Å | Furthest (Å) | D (cm²/s) | Verdict |
| --- | --- | --- | --- | --- | --- | --- | --- | --- | --- | --- | --- |
| 300 | F | 288 | 287 | 0.04 | 0.0177 ± 0.0003 | 1.40 ± 0.03 | 0 | 0 | 0.3 | not resolved | vibrates |
| 300 | Mg | 32 | 32 | 0.02 | 0.0073 ± 0.0002 | 0.58 ± 0.02 | 0 | 0 | 0.0 | not resolved | vibrates |
| 300 | K | 96 | 96 | 0.03 | 0.0167 ± 0.0003 | 1.32 ± 0.03 | 0 | 0 | 0.1 | not resolved | vibrates |
| 300 | Zn | 24 | 24 | 0.02 | 0.0078 ± 0.0005 | 0.61 ± 0.04 | 0 | 0 | 0.1 | not resolved | vibrates |
| 300 | Sn | 40 | 40 | 0.04 | 0.0110 ± 0.0007 | 0.87 ± 0.05 | 0 | 0 | 0.1 | not resolved | vibrates |
| 475 | F | 288 | 281 | 0.07 | 0.0292 ± 0.0006 | 2.31 ± 0.05 | 1 | 0 | 2.3 | not resolved | changes place |
| 475 | Mg | 32 | 32 | 0.04 | 0.0127 ± 0.0004 | 1.00 ± 0.03 | 0 | 0 | 0.2 | not resolved | vibrates |
| 475 | K | 96 | 96 | 0.06 | 0.0280 ± 0.0006 | 2.21 ± 0.05 | 0 | 0 | 0.2 | not resolved | vibrates |
| 475 | Zn | 24 | 24 | 0.04 | 0.0141 ± 0.0007 | 1.11 ± 0.05 | 0 | 0 | 0.3 | not resolved | vibrates |
| 475 | Sn | 40 | 40 | 0.07 | 0.0196 ± 0.0008 | 1.54 ± 0.06 | 0 | 0 | 0.5 | not resolved | vibrates |
| 650 | F | 288 | 274 | 0.08 | 0.0416 ± 0.0012 | 3.29 ± 0.09 | 0 | 0 | 0.7 | not resolved | vibrates |
| 650 | Mg | 32 | 32 | 0.04 | 0.0187 ± 0.0006 | 1.48 ± 0.05 | 0 | 0 | 0.1 | not resolved | vibrates |
| 650 | K | 96 | 96 | 0.06 | 0.0398 ± 0.0011 | 3.14 ± 0.09 | 0 | 0 | 0.2 | not resolved | vibrates |
| 650 | Zn | 24 | 24 | 0.06 | 0.0209 ± 0.0010 | 1.65 ± 0.08 | 0 | 0 | 0.1 | not resolved | vibrates |
| 650 | Sn | 40 | 40 | 0.07 | 0.0283 ± 0.0013 | 2.23 ± 0.10 | 0 | 0 | 0.2 | not resolved | vibrates |
| 800 | F | 288 | 255 | 0.09 | 0.0555 ± 0.0006 | 4.38 ± 0.04 | 7 | 0 | 3.0 | not resolved | changes place |
| 800 | Mg | 32 | 32 | 0.05 | 0.0267 ± 0.0004 | 2.11 ± 0.04 | 0 | 0 | 0.4 | not resolved | vibrates |
| 800 | K | 96 | 96 | 0.09 | 0.0533 ± 0.0006 | 4.21 ± 0.05 | 0 | 0 | 0.4 | not resolved | vibrates |
| 800 | Zn | 24 | 24 | 0.08 | 0.0302 ± 0.0008 | 2.38 ± 0.06 | 0 | 0 | 0.3 | not resolved | vibrates |
| 800 | Sn | 40 | 40 | 0.10 | 0.0413 ± 0.0016 | 3.26 ± 0.13 | 0 | 0 | 0.5 | not resolved | vibrates |
| 975 | F | 288 | 216 | 0.14 | 0.0754 ± 0.0013 | 5.95 ± 0.10 | 37 | 0 | 5.3 | at most 6.11e-7 ± 1.28e-7 | changes place |
| 975 | Mg | 32 | 32 | 0.08 | 0.0390 ± 0.0010 | 3.08 ± 0.08 | 0 | 0 | 0.2 | not resolved | vibrates |
| 975 | K | 96 | 96 | 0.13 | 0.0746 ± 0.0011 | 5.89 ± 0.09 | 0 | 0 | 0.3 | not resolved | vibrates |
| 975 | Zn | 24 | 24 | 0.12 | 0.0464 ± 0.0012 | 3.66 ± 0.10 | 0 | 0 | 0.3 | not resolved | vibrates |
| 975 | Sn | 40 | 33 | 0.15 | 0.0599 ± 0.0036 | 4.73 ± 0.28 | 0 | 0 | 1.0 | not resolved | vibrates |

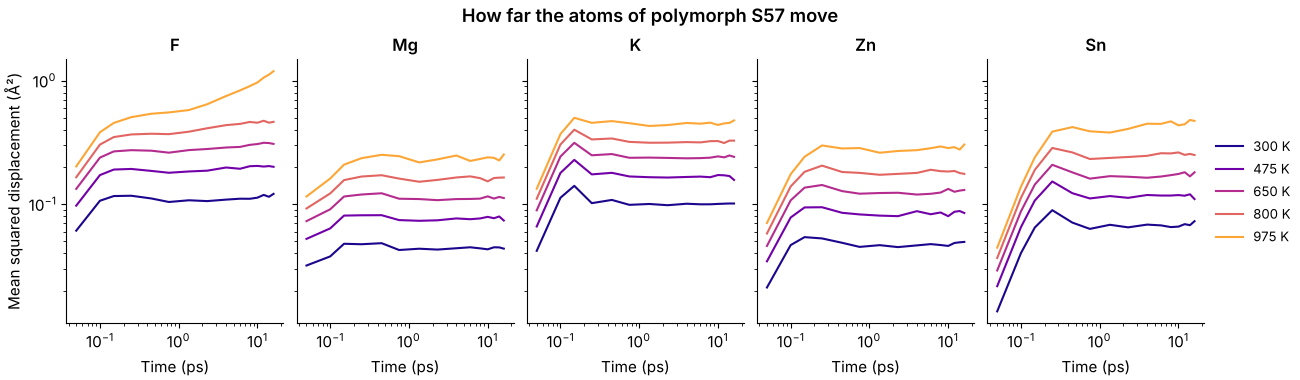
Each element's mean squared displacement against time in polymorph S57, with no defects put in. A level line is bounded motion, such as vibration or a group's turning, and one that keeps rising is hopping, diffusion or the sliding of layers or chains.

### Radial distributions

g(r) is the density of one element's atoms at a distance r from another's, over their mean density. It was gathered in the mean cell in steps of 0.05 Å, and is printed in steps of 0.1 Å from the first that isn't empty.

At 300 K:

| r (Å) | F–F | F–Mg | F–K | F–Zn | F–Sn | Mg–Mg | Mg–K | Mg–Zn | Mg–Sn | K–K | K–Zn | K–Sn | Zn–Zn | Zn–Sn | Sn–Sn |
| --- | --- | --- | --- | --- | --- | --- | --- | --- | --- | --- | --- | --- | --- | --- | --- |
| 1.75 | 0 | 0.03 | 0 | 0.02 | 0 | 0 | 0 | 0 | 0 | 0 | 0 | 0 | 0 | 0 | 0 |
| 1.85 | 0 | 3.14 | 0 | 1.99 | 0 | 0 | 0 | 0 | 0 | 0 | 0 | 0 | 0 | 0 | 0 |
| 1.95 | 0 | 12.15 | 0 | 9.28 | 0.35 | 0 | 0 | 0 | 0 | 0 | 0 | 0 | 0 | 0 | 0 |
| 2.05 | 0 | 9.92 | 0 | 9.41 | 4.01 | 0 | 0 | 0 | 0 | 0 | 0 | 0 | 0 | 0 | 0 |
| 2.15 | 0 | 3.49 | 0 | 4.77 | 6.30 | 0 | 0 | 0 | 0 | 0 | 0 | 0 | 0 | 0 | 0 |
| 2.25 | 0 | 0.76 | 0 | 1.44 | 3.83 | 0 | 0 | 0 | 0 | 0 | 0 | 0 | 0 | 0 | 0 |
| 2.35 | 0.01 | 0.14 | 0.07 | 0.28 | 2.15 | 0 | 0 | 0 | 0 | 0 | 0 | 0 | 0 | 0 | 0 |
| 2.45 | 0.12 | 0.04 | 0.64 | 0.05 | 1.26 | 0 | 0 | 0 | 0 | 0 | 0 | 0 | 0 | 0 | 0 |
| 2.55 | 0.62 | 0 | 2.20 | 0.01 | 0.78 | 0 | 0 | 0 | 0 | 0 | 0 | 0 | 0 | 0 | 0 |
| 2.65 | 1.71 | 0 | 4.00 | 0.01 | 0.55 | 0 | 0 | 0 | 0 | 0 | 0 | 0 | 0 | 0 | 0 |
| 2.75 | 3.26 | 0 | 4.88 | 0 | 0.38 | 0 | 0 | 0 | 0 | 0 | 0 | 0 | 0 | 0 | 0 |
| 2.85 | 3.93 | 0 | 4.62 | 0 | 0.35 | 0 | 0 | 0 | 0 | 0 | 0 | 0 | 0 | 0 | 0 |
| 2.95 | 3.10 | 0 | 3.66 | 0 | 0.34 | 0 | 0 | 0 | 0.05 | 0 | 0 | 0 | 0 | 0 | 0 |
| 3.05 | 1.77 | 0 | 2.57 | 0 | 0.32 | 0 | 0 | 0 | 0.91 | 0.01 | 0.03 | 0 | 0 | 0 | 0 |
| 3.15 | 0.98 | 0 | 1.64 | 0.02 | 0.39 | 0 | 0.12 | 0 | 1.51 | 0.07 | 0.31 | 0 | 0 | 0 | 0.01 |
| 3.25 | 0.63 | 0 | 0.97 | 0.01 | 0.50 | 0 | 1.17 | 0 | 0.96 | 0.16 | 1.91 | 0.12 | 0 | 0 | 0.14 |
| 3.35 | 0.47 | 0 | 0.55 | 0.02 | 0.63 | 0 | 4.63 | 0 | 0.15 | 0.30 | 5.27 | 0.55 | 0 | 0.01 | 0.76 |
| 3.45 | 0.41 | 0 | 0.27 | 0.04 | 0.75 | 0 | 8.83 | 0 | 0.02 | 0.30 | 8.44 | 1.73 | 0 | 0.10 | 2.53 |
| 3.55 | 0.39 | 0 | 0.14 | 0.04 | 0.85 | 0 | 9.54 | 0 | 0 | 0.42 | 8.39 | 3.54 | 0 | 0.61 | 4.16 |
| 3.65 | 0.37 | 0.01 | 0.06 | 0.08 | 0.77 | 0.22 | 6.68 | 0.04 | 0 | 0.61 | 5.70 | 5.05 | 0 | 1.08 | 3.96 |
| 3.75 | 0.45 | 0.01 | 0.03 | 0.14 | 0.59 | 1.38 | 3.34 | 0.63 | 0 | 1.02 | 3.24 | 5.33 | 0.03 | 1.01 | 2.80 |
| 3.85 | 0.66 | 0.10 | 0.01 | 0.23 | 0.41 | 4.11 | 1.13 | 2.68 | 0.02 | 1.79 | 1.31 | 4.11 | 0.35 | 0.54 | 2.63 |
| 3.95 | 0.86 | 0.25 | 0.01 | 0.36 | 0.25 | 5.39 | 0.26 | 5.38 | 0.29 | 2.67 | 0.42 | 2.30 | 2.85 | 0.37 | 2.42 |
| 4.05 | 0.93 | 0.46 | 0.01 | 0.64 | 0.20 | 5.18 | 0.05 | 8.19 | 1.51 | 3.38 | 0.12 | 1.03 | 6.02 | 0.92 | 1.99 |
| 4.15 | 0.87 | 0.86 | 0.01 | 1.00 | 0.21 | 4.09 | 0.01 | 5.77 | 2.96 | 3.39 | 0.01 | 0.66 | 6.12 | 2.36 | 1.94 |
| 4.25 | 0.82 | 1.50 | 0.03 | 1.59 | 0.29 | 1.58 | 0 | 2.06 | 3.30 | 2.78 | 0.03 | 0.80 | 2.70 | 3.77 | 2.40 |
| 4.35 | 0.80 | 2.60 | 0.05 | 2.58 | 0.57 | 0.34 | 0.01 | 0.66 | 2.54 | 1.90 | 0.18 | 1.10 | 0.72 | 2.63 | 1.14 |
| 4.45 | 0.80 | 3.66 | 0.14 | 3.39 | 0.99 | 0.05 | 0.03 | 0.08 | 1.67 | 1.22 | 0.36 | 1.40 | 0.12 | 1.21 | 0.41 |
| 4.55 | 0.88 | 3.95 | 0.29 | 3.57 | 1.55 | 0 | 0.07 | 0.02 | 0.79 | 0.76 | 0.51 | 1.31 | 0 | 0.87 | 0.06 |
| 4.65 | 1.06 | 3.31 | 0.65 | 2.87 | 2.00 | 0 | 0.13 | 0 | 0.49 | 0.38 | 0.37 | 1.03 | 0 | 0.56 | 0 |
| 4.75 | 1.23 | 2.10 | 1.39 | 1.95 | 2.23 | 0 | 0.18 | 0 | 0.14 | 0.16 | 0.24 | 0.65 | 0 | 0.40 | 0 |
| 4.85 | 1.47 | 1.09 | 2.34 | 1.10 | 1.99 | 0 | 0.13 | 0 | 0.07 | 0.06 | 0.11 | 0.41 | 0 | 0.46 | 0 |
| 4.95 | 1.60 | 0.55 | 2.99 | 0.72 | 1.58 | 0 | 0.15 | 0 | 0.16 | 0.02 | 0.07 | 0.24 | 0 | 0.60 | 0 |
| 5.05 | 1.54 | 0.28 | 2.86 | 0.42 | 1.16 | 0 | 0.12 | 0 | 0.37 | 0.02 | 0.02 | 0.25 | 0 | 0.45 | 0 |
| 5.15 | 1.32 | 0.19 | 2.30 | 0.29 | 0.97 | 0 | 0.13 | 0 | 0.32 | 0.06 | 0.01 | 0.29 | 0 | 0.26 | 0 |
| 5.25 | 1.07 | 0.11 | 1.64 | 0.18 | 0.94 | 0 | 0.14 | 0 | 0.32 | 0.19 | 0 | 0.35 | 0.01 | 0.08 | 0 |
| 5.35 | 0.95 | 0.07 | 1.21 | 0.10 | 0.98 | 0.02 | 0.08 | 0.03 | 0.09 | 0.38 | 0 | 0.35 | 0.32 | 0.04 | 0.01 |
| 5.45 | 0.97 | 0.07 | 0.95 | 0.09 | 0.97 | 0.35 | 0.03 | 0.20 | 0.04 | 0.80 | 0 | 0.34 | 1.19 | 0.05 | 0.01 |
| 5.55 | 1.06 | 0.15 | 0.76 | 0.18 | 0.86 | 1.47 | 0.02 | 1.23 | 0.09 | 1.42 | 0 | 0.31 | 2.60 | 0.28 | 0.16 |
| 5.65 | 1.14 | 0.39 | 0.61 | 0.49 | 0.71 | 3.71 | 0.02 | 3.15 | 0.35 | 2.01 | 0 | 0.32 | 3.46 | 0.66 | 0.31 |
| 5.75 | 1.11 | 0.83 | 0.46 | 1.02 | 0.62 | 4.53 | 0.05 | 4.84 | 1.11 | 2.48 | 0 | 0.43 | 3.20 | 1.53 | 0.71 |
| 5.85 | 0.96 | 1.47 | 0.37 | 1.53 | 0.59 | 4.01 | 0.10 | 4.81 | 2.67 | 2.42 | 0 | 0.55 | 2.53 | 2.45 | 1.12 |
| 5.95 | 0.81 | 1.99 | 0.34 | 2.01 | 0.66 | 1.62 | 0.13 | 2.92 | 3.34 | 2.09 | 0 | 0.74 | 1.06 | 2.77 | 1.40 |

At 475 K:

| r (Å) | F–F | F–Mg | F–K | F–Zn | F–Sn | Mg–Mg | Mg–K | Mg–Zn | Mg–Sn | K–K | K–Zn | K–Sn | Zn–Zn | Zn–Sn | Sn–Sn |
| --- | --- | --- | --- | --- | --- | --- | --- | --- | --- | --- | --- | --- | --- | --- | --- |
| 1.75 | 0 | 0.16 | 0 | 0.11 | 0 | 0 | 0 | 0 | 0 | 0 | 0 | 0 | 0 | 0 | 0 |
| 1.85 | 0 | 4.09 | 0 | 2.78 | 0.01 | 0 | 0 | 0 | 0 | 0 | 0 | 0 | 0 | 0 | 0 |
| 1.95 | 0 | 10.78 | 0 | 8.50 | 0.67 | 0 | 0 | 0 | 0 | 0 | 0 | 0 | 0 | 0 | 0 |
| 2.05 | 0 | 8.83 | 0 | 8.38 | 4.39 | 0 | 0 | 0 | 0 | 0 | 0 | 0 | 0 | 0 | 0 |
| 2.15 | 0 | 4.02 | 0 | 4.62 | 5.44 | 0 | 0 | 0 | 0 | 0 | 0 | 0 | 0 | 0 | 0 |
| 2.25 | 0 | 1.36 | 0.01 | 2.03 | 3.64 | 0 | 0 | 0 | 0 | 0 | 0 | 0 | 0 | 0 | 0 |
| 2.35 | 0.03 | 0.45 | 0.21 | 0.71 | 2.13 | 0 | 0 | 0 | 0 | 0 | 0 | 0 | 0 | 0 | 0 |
| 2.45 | 0.22 | 0.14 | 0.97 | 0.26 | 1.39 | 0 | 0 | 0 | 0 | 0 | 0 | 0 | 0 | 0 | 0 |
| 2.55 | 0.74 | 0.04 | 2.42 | 0.08 | 0.94 | 0 | 0 | 0 | 0 | 0 | 0 | 0 | 0 | 0 | 0 |
| 2.65 | 1.80 | 0.01 | 3.74 | 0.04 | 0.60 | 0 | 0 | 0 | 0 | 0 | 0 | 0 | 0 | 0 | 0 |
| 2.75 | 2.88 | 0 | 4.29 | 0.02 | 0.46 | 0 | 0 | 0 | 0 | 0 | 0 | 0 | 0 | 0 | 0 |
| 2.85 | 3.38 | 0 | 4.02 | 0.01 | 0.38 | 0 | 0 | 0 | 0.01 | 0 | 0 | 0 | 0 | 0 | 0 |
| 2.95 | 2.99 | 0 | 3.42 | 0.01 | 0.36 | 0 | 0 | 0 | 0.25 | 0 | 0.01 | 0 | 0 | 0 | 0 |
| 3.05 | 1.98 | 0 | 2.61 | 0.01 | 0.36 | 0 | 0.05 | 0 | 0.77 | 0.02 | 0.08 | 0.01 | 0 | 0 | 0 |
| 3.15 | 1.23 | 0 | 1.85 | 0.01 | 0.43 | 0 | 0.35 | 0 | 1.24 | 0.06 | 0.71 | 0.03 | 0 | 0 | 0.01 |
| 3.25 | 0.77 | 0 | 1.22 | 0.03 | 0.52 | 0 | 1.72 | 0 | 0.98 | 0.13 | 2.33 | 0.20 | 0 | 0 | 0.29 |
| 3.35 | 0.56 | 0 | 0.77 | 0.02 | 0.64 | 0 | 4.22 | 0 | 0.28 | 0.22 | 4.63 | 0.71 | 0 | 0.05 | 0.72 |
| 3.45 | 0.44 | 0 | 0.42 | 0.04 | 0.73 | 0 | 7.15 | 0 | 0.07 | 0.35 | 7.20 | 1.89 | 0 | 0.26 | 1.89 |
| 3.55 | 0.39 | 0 | 0.25 | 0.03 | 0.75 | 0 | 8.21 | 0.01 | 0.02 | 0.51 | 7.38 | 3.21 | 0 | 0.37 | 3.44 |
| 3.65 | 0.42 | 0.01 | 0.13 | 0.06 | 0.70 | 0.22 | 6.86 | 0.13 | 0.01 | 0.78 | 5.85 | 4.53 | 0 | 0.85 | 3.89 |
| 3.75 | 0.49 | 0.05 | 0.07 | 0.14 | 0.53 | 1.34 | 4.08 | 1.01 | 0 | 1.17 | 3.81 | 4.69 | 0.14 | 0.92 | 3.15 |
| 3.85 | 0.65 | 0.12 | 0.04 | 0.27 | 0.46 | 3.90 | 2.02 | 2.61 | 0.06 | 1.81 | 2.03 | 4.08 | 0.65 | 0.77 | 2.46 |
| 3.95 | 0.82 | 0.28 | 0.02 | 0.36 | 0.33 | 5.59 | 0.84 | 5.27 | 0.41 | 2.44 | 0.85 | 2.76 | 2.41 | 0.69 | 2.66 |
| 4.05 | 0.84 | 0.50 | 0.02 | 0.58 | 0.26 | 4.30 | 0.29 | 6.66 | 1.57 | 2.80 | 0.36 | 1.46 | 4.77 | 1.03 | 2.12 |
| 4.15 | 0.86 | 0.94 | 0.02 | 1.05 | 0.28 | 3.72 | 0.09 | 5.37 | 2.69 | 2.94 | 0.13 | 0.99 | 5.00 | 2.17 | 1.88 |
| 4.25 | 0.81 | 1.57 | 0.04 | 1.59 | 0.40 | 2.21 | 0.02 | 2.89 | 2.91 | 2.54 | 0.09 | 0.83 | 3.31 | 3.01 | 1.82 |
| 4.35 | 0.81 | 2.37 | 0.08 | 2.41 | 0.67 | 0.84 | 0.02 | 1.25 | 2.26 | 2.15 | 0.12 | 1.09 | 1.80 | 2.38 | 1.58 |
| 4.45 | 0.87 | 3.17 | 0.17 | 3.00 | 1.00 | 0.32 | 0.03 | 0.47 | 1.75 | 1.50 | 0.25 | 1.24 | 0.54 | 1.68 | 0.94 |
| 4.55 | 0.91 | 3.43 | 0.38 | 3.16 | 1.39 | 0.04 | 0.06 | 0.10 | 1.11 | 0.97 | 0.38 | 1.13 | 0.26 | 1.22 | 0.33 |
| 4.65 | 1.04 | 3.15 | 0.75 | 2.78 | 1.75 | 0.01 | 0.10 | 0.01 | 0.68 | 0.60 | 0.32 | 1.07 | 0.06 | 0.64 | 0.09 |
| 4.75 | 1.22 | 2.27 | 1.33 | 2.13 | 1.92 | 0.01 | 0.13 | 0.01 | 0.30 | 0.30 | 0.33 | 0.76 | 0 | 0.49 | 0.02 |
| 4.85 | 1.35 | 1.48 | 2.00 | 1.43 | 1.88 | 0 | 0.17 | 0 | 0.19 | 0.14 | 0.19 | 0.53 | 0 | 0.48 | 0.01 |
| 4.95 | 1.46 | 0.85 | 2.50 | 0.91 | 1.59 | 0 | 0.18 | 0 | 0.14 | 0.07 | 0.09 | 0.37 | 0 | 0.42 | 0 |
| 5.05 | 1.43 | 0.44 | 2.59 | 0.55 | 1.30 | 0 | 0.16 | 0 | 0.21 | 0.05 | 0.06 | 0.28 | 0.02 | 0.45 | 0.01 |
| 5.15 | 1.34 | 0.28 | 2.32 | 0.36 | 1.06 | 0 | 0.13 | 0 | 0.26 | 0.10 | 0.02 | 0.30 | 0.02 | 0.31 | 0 |
| 5.25 | 1.18 | 0.16 | 1.88 | 0.25 | 1.00 | 0.01 | 0.10 | 0.01 | 0.26 | 0.25 | 0.02 | 0.28 | 0.10 | 0.18 | 0 |
| 5.35 | 1.05 | 0.12 | 1.41 | 0.19 | 0.92 | 0.07 | 0.06 | 0.08 | 0.21 | 0.45 | 0 | 0.35 | 0.34 | 0.11 | 0.01 |
| 5.45 | 1.03 | 0.13 | 1.10 | 0.17 | 0.94 | 0.45 | 0.06 | 0.40 | 0.15 | 0.81 | 0 | 0.31 | 1.25 | 0.13 | 0.08 |
| 5.55 | 1.07 | 0.20 | 0.84 | 0.26 | 0.90 | 1.39 | 0.03 | 1.30 | 0.21 | 1.23 | 0 | 0.33 | 2.28 | 0.36 | 0.15 |
| 5.65 | 1.10 | 0.40 | 0.66 | 0.47 | 0.81 | 2.91 | 0.04 | 2.60 | 0.48 | 1.68 | 0 | 0.36 | 2.80 | 0.58 | 0.39 |
| 5.75 | 1.06 | 0.77 | 0.53 | 0.87 | 0.72 | 3.91 | 0.05 | 4.03 | 1.19 | 2.12 | 0 | 0.43 | 3.34 | 1.25 | 0.55 |
| 5.85 | 0.98 | 1.30 | 0.44 | 1.36 | 0.70 | 3.60 | 0.09 | 4.19 | 2.20 | 2.20 | 0 | 0.52 | 2.46 | 2.02 | 0.98 |
| 5.95 | 0.87 | 1.77 | 0.40 | 1.83 | 0.74 | 2.41 | 0.10 | 3.36 | 2.77 | 1.98 | 0.01 | 0.65 | 1.42 | 2.46 | 1.26 |

At 650 K:

| r (Å) | F–F | F–Mg | F–K | F–Zn | F–Sn | Mg–Mg | Mg–K | Mg–Zn | Mg–Sn | K–K | K–Zn | K–Sn | Zn–Zn | Zn–Sn | Sn–Sn |
| --- | --- | --- | --- | --- | --- | --- | --- | --- | --- | --- | --- | --- | --- | --- | --- |
| 1.65 | 0 | 0.01 | 0 | 0 | 0 | 0 | 0 | 0 | 0 | 0 | 0 | 0 | 0 | 0 | 0 |
| 1.75 | 0 | 0.47 | 0 | 0.27 | 0 | 0 | 0 | 0 | 0 | 0 | 0 | 0 | 0 | 0 | 0 |
| 1.85 | 0 | 4.50 | 0 | 3.55 | 0.04 | 0 | 0 | 0 | 0 | 0 | 0 | 0 | 0 | 0 | 0 |
| 1.95 | 0 | 9.48 | 0 | 8.15 | 1.17 | 0 | 0 | 0 | 0 | 0 | 0 | 0 | 0 | 0 | 0 |
| 2.05 | 0 | 8.11 | 0 | 7.54 | 4.08 | 0 | 0 | 0 | 0 | 0 | 0 | 0 | 0 | 0 | 0 |
| 2.15 | 0 | 4.40 | 0 | 4.41 | 5.10 | 0 | 0 | 0 | 0 | 0 | 0 | 0 | 0 | 0 | 0 |
| 2.25 | 0.01 | 1.87 | 0.06 | 2.10 | 3.57 | 0 | 0 | 0 | 0 | 0 | 0 | 0 | 0 | 0 | 0 |
| 2.35 | 0.05 | 0.69 | 0.42 | 0.98 | 2.20 | 0 | 0 | 0 | 0 | 0 | 0 | 0 | 0 | 0 | 0 |
| 2.45 | 0.30 | 0.29 | 1.25 | 0.48 | 1.41 | 0 | 0 | 0 | 0 | 0 | 0 | 0 | 0 | 0 | 0 |
| 2.55 | 0.84 | 0.11 | 2.55 | 0.21 | 0.96 | 0 | 0 | 0 | 0 | 0 | 0 | 0 | 0 | 0 | 0 |
| 2.65 | 1.78 | 0.06 | 3.48 | 0.09 | 0.72 | 0 | 0 | 0 | 0 | 0 | 0 | 0 | 0 | 0 | 0 |
| 2.75 | 2.68 | 0.02 | 3.88 | 0.07 | 0.53 | 0 | 0.01 | 0 | 0.01 | 0 | 0 | 0 | 0 | 0 | 0 |
| 2.85 | 3.05 | 0.01 | 3.66 | 0.02 | 0.42 | 0 | 0 | 0 | 0.02 | 0.01 | 0 | 0 | 0 | 0 | 0 |
| 2.95 | 2.80 | 0 | 3.16 | 0.02 | 0.36 | 0 | 0.02 | 0 | 0.27 | 0.02 | 0.04 | 0 | 0 | 0 | 0 |
| 3.05 | 2.06 | 0 | 2.54 | 0.01 | 0.38 | 0 | 0.12 | 0 | 0.60 | 0.03 | 0.24 | 0.02 | 0 | 0 | 0.03 |
| 3.15 | 1.39 | 0 | 1.90 | 0.02 | 0.42 | 0 | 0.67 | 0 | 1.08 | 0.08 | 1.03 | 0.09 | 0 | 0.01 | 0.07 |
| 3.25 | 0.93 | 0 | 1.35 | 0.02 | 0.52 | 0 | 1.99 | 0 | 0.95 | 0.13 | 2.63 | 0.34 | 0 | 0.01 | 0.20 |
| 3.35 | 0.63 | 0 | 0.96 | 0.03 | 0.58 | 0 | 4.24 | 0 | 0.34 | 0.24 | 4.62 | 0.90 | 0 | 0.11 | 0.99 |
| 3.45 | 0.48 | 0 | 0.60 | 0.04 | 0.63 | 0 | 6.27 | 0 | 0.22 | 0.34 | 6.07 | 1.71 | 0 | 0.17 | 1.80 |
| 3.55 | 0.45 | 0.01 | 0.35 | 0.05 | 0.66 | 0.05 | 6.89 | 0.05 | 0.07 | 0.52 | 6.52 | 3.14 | 0 | 0.25 | 2.91 |
| 3.65 | 0.45 | 0.02 | 0.22 | 0.08 | 0.63 | 0.50 | 6.34 | 0.24 | 0.01 | 0.83 | 5.75 | 3.98 | 0.03 | 0.73 | 3.39 |
| 3.75 | 0.54 | 0.05 | 0.13 | 0.11 | 0.55 | 1.48 | 4.34 | 1.09 | 0.03 | 1.29 | 4.03 | 4.32 | 0.26 | 0.69 | 2.95 |
| 3.85 | 0.65 | 0.13 | 0.08 | 0.22 | 0.51 | 3.32 | 2.78 | 2.91 | 0.14 | 1.78 | 2.44 | 3.86 | 1.16 | 0.78 | 2.39 |
| 3.95 | 0.76 | 0.30 | 0.04 | 0.39 | 0.42 | 4.68 | 1.38 | 5.02 | 0.49 | 2.27 | 1.30 | 2.86 | 2.40 | 0.81 | 2.41 |
| 4.05 | 0.81 | 0.57 | 0.03 | 0.61 | 0.35 | 4.10 | 0.65 | 5.55 | 1.50 | 2.49 | 0.59 | 1.87 | 3.64 | 1.27 | 2.35 |
| 4.15 | 0.81 | 0.96 | 0.04 | 1.01 | 0.38 | 3.81 | 0.24 | 5.22 | 2.15 | 2.50 | 0.29 | 1.37 | 4.29 | 1.83 | 2.21 |
| 4.25 | 0.82 | 1.50 | 0.07 | 1.61 | 0.45 | 2.52 | 0.10 | 3.19 | 2.67 | 2.42 | 0.21 | 1.12 | 3.20 | 2.62 | 1.90 |
| 4.35 | 0.81 | 2.26 | 0.12 | 2.18 | 0.71 | 1.24 | 0.05 | 1.50 | 2.30 | 2.07 | 0.21 | 1.08 | 2.34 | 2.45 | 1.53 |
| 4.45 | 0.88 | 2.83 | 0.24 | 2.74 | 0.96 | 0.52 | 0.05 | 0.77 | 1.94 | 1.64 | 0.25 | 1.04 | 0.94 | 1.82 | 1.24 |
| 4.55 | 0.95 | 3.07 | 0.44 | 2.96 | 1.33 | 0.33 | 0.08 | 0.37 | 1.26 | 1.13 | 0.26 | 1.08 | 0.54 | 1.28 | 0.60 |
| 4.65 | 1.05 | 2.91 | 0.82 | 2.63 | 1.61 | 0.03 | 0.11 | 0.07 | 0.85 | 0.77 | 0.32 | 1.01 | 0.19 | 0.99 | 0.23 |
| 4.75 | 1.18 | 2.40 | 1.28 | 2.24 | 1.82 | 0.04 | 0.11 | 0.03 | 0.46 | 0.48 | 0.25 | 0.77 | 0.06 | 0.64 | 0.06 |
| 4.85 | 1.31 | 1.69 | 1.83 | 1.60 | 1.74 | 0.01 | 0.14 | 0.01 | 0.20 | 0.29 | 0.22 | 0.59 | 0 | 0.41 | 0.01 |
| 4.95 | 1.38 | 1.12 | 2.19 | 1.10 | 1.66 | 0 | 0.13 | 0 | 0.25 | 0.20 | 0.10 | 0.47 | 0 | 0.41 | 0.02 |
| 5.05 | 1.35 | 0.64 | 2.33 | 0.71 | 1.33 | 0 | 0.14 | 0.01 | 0.20 | 0.16 | 0.10 | 0.36 | 0.02 | 0.37 | 0 |
| 5.15 | 1.32 | 0.38 | 2.17 | 0.48 | 1.17 | 0 | 0.12 | 0.01 | 0.21 | 0.19 | 0.04 | 0.36 | 0.06 | 0.32 | 0 |
| 5.25 | 1.22 | 0.23 | 1.86 | 0.31 | 1.03 | 0.02 | 0.09 | 0.02 | 0.21 | 0.32 | 0.03 | 0.29 | 0.15 | 0.25 | 0.02 |
| 5.35 | 1.10 | 0.20 | 1.54 | 0.24 | 0.89 | 0.16 | 0.10 | 0.22 | 0.20 | 0.52 | 0.03 | 0.30 | 0.58 | 0.18 | 0.03 |
| 5.45 | 1.07 | 0.18 | 1.21 | 0.22 | 0.88 | 0.58 | 0.07 | 0.47 | 0.21 | 0.82 | 0 | 0.30 | 1.14 | 0.20 | 0.08 |
| 5.55 | 1.07 | 0.27 | 0.93 | 0.28 | 0.84 | 1.32 | 0.06 | 1.16 | 0.34 | 1.20 | 0 | 0.38 | 1.70 | 0.35 | 0.17 |
| 5.65 | 1.06 | 0.44 | 0.74 | 0.52 | 0.84 | 2.61 | 0.06 | 2.19 | 0.56 | 1.44 | 0 | 0.40 | 2.51 | 0.65 | 0.32 |
| 5.75 | 1.03 | 0.77 | 0.60 | 0.81 | 0.77 | 3.07 | 0.07 | 3.47 | 1.16 | 1.78 | 0 | 0.44 | 2.72 | 1.24 | 0.58 |
| 5.85 | 1.01 | 1.15 | 0.53 | 1.22 | 0.78 | 3.36 | 0.08 | 3.94 | 1.87 | 1.95 | 0.01 | 0.51 | 2.31 | 1.77 | 0.88 |
| 5.95 | 0.92 | 1.53 | 0.50 | 1.62 | 0.84 | 2.73 | 0.10 | 3.20 | 2.42 | 1.84 | 0.03 | 0.58 | 1.87 | 2.22 | 1.12 |

At 800 K:

| r (Å) | F–F | F–Mg | F–K | F–Zn | F–Sn | Mg–Mg | Mg–K | Mg–Zn | Mg–Sn | K–K | K–Zn | K–Sn | Zn–Zn | Zn–Sn | Sn–Sn |
| --- | --- | --- | --- | --- | --- | --- | --- | --- | --- | --- | --- | --- | --- | --- | --- |
| 1.65 | 0 | 0.01 | 0 | 0.01 | 0 | 0 | 0 | 0 | 0 | 0 | 0 | 0 | 0 | 0 | 0 |
| 1.75 | 0 | 0.83 | 0 | 0.44 | 0 | 0 | 0 | 0 | 0 | 0 | 0 | 0 | 0 | 0 | 0 |
| 1.85 | 0 | 5.01 | 0 | 4.21 | 0.06 | 0 | 0 | 0 | 0 | 0 | 0 | 0 | 0 | 0 | 0 |
| 1.95 | 0 | 8.81 | 0 | 7.72 | 1.30 | 0 | 0 | 0 | 0 | 0 | 0 | 0 | 0 | 0 | 0 |
| 2.05 | 0 | 7.39 | 0 | 6.76 | 4.17 | 0 | 0 | 0 | 0 | 0 | 0 | 0 | 0 | 0 | 0 |
| 2.15 | 0 | 4.27 | 0.01 | 4.06 | 4.71 | 0 | 0 | 0 | 0 | 0 | 0 | 0 | 0 | 0 | 0 |
| 2.25 | 0.01 | 2.02 | 0.12 | 2.36 | 3.32 | 0 | 0 | 0 | 0 | 0 | 0 | 0 | 0 | 0 | 0 |
| 2.35 | 0.08 | 0.96 | 0.57 | 1.12 | 2.24 | 0 | 0 | 0 | 0 | 0 | 0 | 0 | 0 | 0 | 0 |
| 2.45 | 0.35 | 0.48 | 1.49 | 0.65 | 1.50 | 0 | 0 | 0 | 0 | 0 | 0 | 0 | 0 | 0 | 0 |
| 2.55 | 0.90 | 0.25 | 2.55 | 0.32 | 1.07 | 0 | 0 | 0 | 0 | 0 | 0 | 0 | 0 | 0 | 0 |
| 2.65 | 1.71 | 0.11 | 3.29 | 0.19 | 0.80 | 0 | 0 | 0 | 0 | 0 | 0 | 0 | 0 | 0 | 0 |
| 2.75 | 2.47 | 0.07 | 3.49 | 0.13 | 0.58 | 0 | 0 | 0 | 0 | 0 | 0 | 0 | 0 | 0 | 0 |
| 2.85 | 2.78 | 0.04 | 3.36 | 0.05 | 0.51 | 0 | 0 | 0 | 0.02 | 0.01 | 0.01 | 0 | 0 | 0 | 0 |
| 2.95 | 2.64 | 0.01 | 2.98 | 0.05 | 0.44 | 0 | 0.04 | 0 | 0.26 | 0.02 | 0.11 | 0 | 0 | 0 | 0 |
| 3.05 | 2.14 | 0.01 | 2.43 | 0.03 | 0.44 | 0 | 0.22 | 0 | 0.66 | 0.04 | 0.39 | 0.02 | 0 | 0 | 0.07 |
| 3.15 | 1.51 | 0 | 1.99 | 0.02 | 0.51 | 0 | 0.84 | 0 | 0.80 | 0.07 | 1.10 | 0.11 | 0 | 0.03 | 0.11 |
| 3.25 | 1.06 | 0 | 1.44 | 0.03 | 0.49 | 0 | 2.11 | 0 | 0.88 | 0.14 | 2.54 | 0.38 | 0 | 0.07 | 0.36 |
| 3.35 | 0.72 | 0 | 1.05 | 0.03 | 0.55 | 0 | 3.77 | 0 | 0.57 | 0.27 | 4.00 | 0.99 | 0 | 0.10 | 0.86 |
| 3.45 | 0.58 | 0 | 0.78 | 0.05 | 0.62 | 0 | 5.18 | 0.04 | 0.24 | 0.38 | 5.75 | 1.88 | 0 | 0.38 | 1.75 |
| 3.55 | 0.50 | 0.02 | 0.47 | 0.06 | 0.62 | 0.09 | 6.42 | 0.06 | 0.14 | 0.62 | 5.62 | 2.77 | 0 | 0.54 | 2.48 |
| 3.65 | 0.49 | 0.05 | 0.31 | 0.08 | 0.56 | 0.71 | 5.79 | 0.35 | 0.06 | 0.95 | 5.31 | 3.80 | 0.13 | 0.62 | 3.22 |
| 3.75 | 0.55 | 0.09 | 0.21 | 0.17 | 0.57 | 1.81 | 4.84 | 1.13 | 0.08 | 1.20 | 4.17 | 3.93 | 0.30 | 0.69 | 2.73 |
| 3.85 | 0.66 | 0.18 | 0.12 | 0.24 | 0.48 | 3.43 | 3.15 | 3.15 | 0.22 | 1.68 | 2.95 | 3.71 | 1.02 | 0.74 | 2.47 |
| 3.95 | 0.72 | 0.34 | 0.08 | 0.39 | 0.44 | 4.27 | 1.97 | 4.21 | 0.72 | 2.01 | 1.90 | 2.97 | 2.05 | 0.90 | 2.21 |
| 4.05 | 0.78 | 0.61 | 0.06 | 0.68 | 0.40 | 3.89 | 1.02 | 4.95 | 1.38 | 2.31 | 1.07 | 2.14 | 3.20 | 1.29 | 2.16 |
| 4.15 | 0.79 | 0.95 | 0.06 | 1.04 | 0.42 | 3.12 | 0.51 | 4.50 | 2.14 | 2.38 | 0.53 | 1.66 | 3.75 | 1.74 | 1.98 |
| 4.25 | 0.80 | 1.43 | 0.09 | 1.49 | 0.55 | 2.37 | 0.22 | 2.98 | 2.24 | 2.30 | 0.30 | 1.27 | 3.54 | 2.15 | 2.04 |
| 4.35 | 0.83 | 2.08 | 0.16 | 1.99 | 0.74 | 1.23 | 0.12 | 2.24 | 2.25 | 2.02 | 0.31 | 1.14 | 1.98 | 2.02 | 1.70 |
| 4.45 | 0.90 | 2.52 | 0.27 | 2.37 | 0.98 | 1.15 | 0.08 | 1.28 | 1.86 | 1.66 | 0.28 | 1.07 | 1.42 | 1.92 | 1.28 |
| 4.55 | 0.96 | 2.72 | 0.49 | 2.62 | 1.19 | 0.40 | 0.09 | 0.68 | 1.28 | 1.32 | 0.30 | 1.00 | 0.73 | 1.31 | 0.91 |
| 4.65 | 1.04 | 2.71 | 0.80 | 2.49 | 1.46 | 0.26 | 0.09 | 0.29 | 0.88 | 0.91 | 0.27 | 0.85 | 0.57 | 1.06 | 0.49 |
| 4.75 | 1.14 | 2.26 | 1.20 | 2.17 | 1.62 | 0.11 | 0.10 | 0.13 | 0.64 | 0.65 | 0.23 | 0.78 | 0.21 | 0.76 | 0.28 |
| 4.85 | 1.23 | 1.90 | 1.65 | 1.77 | 1.65 | 0.02 | 0.13 | 0.07 | 0.36 | 0.40 | 0.21 | 0.65 | 0.05 | 0.51 | 0.09 |
| 4.95 | 1.27 | 1.35 | 1.96 | 1.32 | 1.57 | 0.03 | 0.13 | 0.05 | 0.27 | 0.27 | 0.13 | 0.59 | 0.12 | 0.44 | 0.04 |
| 5.05 | 1.31 | 0.90 | 2.10 | 0.94 | 1.42 | 0.03 | 0.11 | 0.01 | 0.21 | 0.20 | 0.10 | 0.43 | 0.03 | 0.40 | 0.07 |
| 5.15 | 1.29 | 0.56 | 2.10 | 0.62 | 1.24 | 0.02 | 0.14 | 0.01 | 0.20 | 0.21 | 0.04 | 0.36 | 0.14 | 0.36 | 0.02 |
| 5.25 | 1.23 | 0.37 | 1.92 | 0.45 | 1.07 | 0.07 | 0.10 | 0.07 | 0.21 | 0.32 | 0.01 | 0.33 | 0.24 | 0.31 | 0.01 |
| 5.35 | 1.17 | 0.29 | 1.60 | 0.33 | 1.00 | 0.24 | 0.11 | 0.21 | 0.22 | 0.50 | 0.02 | 0.31 | 0.53 | 0.25 | 0.09 |
| 5.45 | 1.13 | 0.26 | 1.33 | 0.34 | 0.92 | 0.53 | 0.07 | 0.57 | 0.26 | 0.73 | 0.01 | 0.33 | 1.06 | 0.33 | 0.12 |
| 5.55 | 1.09 | 0.32 | 1.07 | 0.40 | 0.89 | 1.26 | 0.07 | 1.20 | 0.40 | 1.11 | 0.01 | 0.36 | 1.54 | 0.46 | 0.22 |
| 5.65 | 1.07 | 0.51 | 0.85 | 0.54 | 0.83 | 2.05 | 0.05 | 1.82 | 0.69 | 1.35 | 0.01 | 0.42 | 2.05 | 0.72 | 0.32 |
| 5.75 | 1.02 | 0.71 | 0.69 | 0.79 | 0.83 | 2.69 | 0.07 | 2.72 | 1.07 | 1.64 | 0.01 | 0.45 | 2.32 | 1.15 | 0.57 |
| 5.85 | 0.99 | 1.06 | 0.57 | 1.12 | 0.81 | 3.07 | 0.06 | 3.11 | 1.74 | 1.68 | 0.02 | 0.51 | 2.15 | 1.46 | 0.67 |
| 5.95 | 0.93 | 1.42 | 0.54 | 1.37 | 0.87 | 2.62 | 0.11 | 3.15 | 1.96 | 1.72 | 0.07 | 0.65 | 2.02 | 1.73 | 0.78 |

At 975 K:

| r (Å) | F–F | F–Mg | F–K | F–Zn | F–Sn | Mg–Mg | Mg–K | Mg–Zn | Mg–Sn | K–K | K–Zn | K–Sn | Zn–Zn | Zn–Sn | Sn–Sn |
| --- | --- | --- | --- | --- | --- | --- | --- | --- | --- | --- | --- | --- | --- | --- | --- |
| 1.55 | 0 | 0.01 | 0 | 0 | 0 | 0 | 0 | 0 | 0 | 0 | 0 | 0 | 0 | 0 | 0 |
| 1.65 | 0 | 0.04 | 0 | 0.04 | 0 | 0 | 0 | 0 | 0 | 0 | 0 | 0 | 0 | 0 | 0 |
| 1.75 | 0 | 1.20 | 0 | 0.86 | 0 | 0 | 0 | 0 | 0 | 0 | 0 | 0 | 0 | 0 | 0 |
| 1.85 | 0 | 5.11 | 0 | 4.15 | 0.16 | 0 | 0 | 0 | 0 | 0 | 0 | 0 | 0 | 0 | 0 |
| 1.95 | 0 | 8.09 | 0 | 7.37 | 1.91 | 0 | 0 | 0 | 0 | 0 | 0 | 0 | 0 | 0 | 0 |
| 2.05 | 0 | 6.87 | 0 | 6.67 | 4.25 | 0 | 0 | 0 | 0 | 0 | 0 | 0 | 0 | 0 | 0 |
| 2.15 | 0 | 4.38 | 0.03 | 3.91 | 4.33 | 0 | 0 | 0 | 0 | 0 | 0 | 0 | 0 | 0 | 0 |
| 2.25 | 0.03 | 2.30 | 0.22 | 2.35 | 3.04 | 0 | 0 | 0 | 0 | 0 | 0 | 0 | 0 | 0 | 0 |
| 2.35 | 0.13 | 1.15 | 0.77 | 1.29 | 1.97 | 0 | 0 | 0 | 0 | 0 | 0 | 0 | 0 | 0 | 0 |
| 2.45 | 0.45 | 0.54 | 1.64 | 0.83 | 1.37 | 0 | 0 | 0 | 0 | 0 | 0 | 0 | 0 | 0 | 0 |
| 2.55 | 0.97 | 0.30 | 2.53 | 0.51 | 1.03 | 0 | 0 | 0 | 0 | 0 | 0 | 0 | 0 | 0 | 0 |
| 2.65 | 1.63 | 0.24 | 3.08 | 0.32 | 0.80 | 0 | 0 | 0 | 0 | 0 | 0 | 0 | 0 | 0 | 0 |
| 2.75 | 2.31 | 0.15 | 3.26 | 0.24 | 0.68 | 0 | 0 | 0 | 0.01 | 0 | 0.01 | 0 | 0 | 0 | 0 |
| 2.85 | 2.59 | 0.08 | 3.11 | 0.17 | 0.58 | 0 | 0.03 | 0 | 0.07 | 0 | 0.04 | 0 | 0 | 0 | 0 |
| 2.95 | 2.48 | 0.05 | 2.72 | 0.09 | 0.57 | 0 | 0.16 | 0 | 0.19 | 0.01 | 0.20 | 0.01 | 0 | 0 | 0 |
| 3.05 | 2.07 | 0.02 | 2.33 | 0.05 | 0.53 | 0 | 0.39 | 0 | 0.50 | 0.02 | 0.52 | 0.07 | 0 | 0 | 0.08 |
| 3.15 | 1.59 | 0.02 | 1.91 | 0.06 | 0.50 | 0 | 1.07 | 0 | 0.54 | 0.10 | 1.40 | 0.18 | 0 | 0.13 | 0.13 |
| 3.25 | 1.17 | 0.01 | 1.53 | 0.05 | 0.52 | 0 | 2.05 | 0.02 | 0.66 | 0.20 | 2.49 | 0.46 | 0 | 0.20 | 0.37 |
| 3.35 | 0.87 | 0.01 | 1.19 | 0.03 | 0.55 | 0 | 3.85 | 0 | 0.51 | 0.28 | 3.67 | 0.91 | 0.04 | 0.25 | 1.06 |
| 3.45 | 0.68 | 0.02 | 0.83 | 0.03 | 0.55 | 0.04 | 4.92 | 0.03 | 0.33 | 0.38 | 4.96 | 1.79 | 0 | 0.38 | 1.69 |
| 3.55 | 0.56 | 0.04 | 0.64 | 0.06 | 0.57 | 0.17 | 5.37 | 0.08 | 0.31 | 0.68 | 5.38 | 2.60 | 0.03 | 0.47 | 2.19 |
| 3.65 | 0.54 | 0.05 | 0.44 | 0.08 | 0.57 | 0.71 | 5.10 | 0.47 | 0.16 | 0.93 | 5.00 | 3.28 | 0.16 | 0.46 | 2.77 |
| 3.75 | 0.58 | 0.13 | 0.31 | 0.16 | 0.56 | 1.78 | 4.61 | 1.34 | 0.17 | 1.30 | 4.37 | 3.58 | 0.67 | 0.63 | 2.53 |
| 3.85 | 0.67 | 0.21 | 0.22 | 0.28 | 0.52 | 2.94 | 3.45 | 2.95 | 0.29 | 1.57 | 2.98 | 3.34 | 1.27 | 0.79 | 2.60 |
| 3.95 | 0.72 | 0.42 | 0.16 | 0.39 | 0.49 | 3.98 | 2.34 | 4.37 | 0.66 | 1.81 | 2.12 | 3.04 | 2.10 | 0.98 | 2.31 |
| 4.05 | 0.76 | 0.65 | 0.12 | 0.64 | 0.45 | 3.55 | 1.41 | 4.70 | 1.30 | 2.10 | 1.41 | 2.46 | 2.73 | 1.47 | 2.23 |
| 4.15 | 0.78 | 0.92 | 0.11 | 0.95 | 0.51 | 3.47 | 0.88 | 4.05 | 1.69 | 2.15 | 0.85 | 1.94 | 2.90 | 1.57 | 2.04 |
| 4.25 | 0.79 | 1.39 | 0.14 | 1.37 | 0.62 | 2.28 | 0.53 | 3.26 | 1.85 | 2.01 | 0.45 | 1.56 | 2.89 | 1.90 | 1.93 |
| 4.35 | 0.81 | 1.86 | 0.21 | 1.82 | 0.74 | 1.68 | 0.26 | 2.48 | 2.13 | 1.95 | 0.45 | 1.35 | 2.23 | 1.72 | 1.77 |
| 4.45 | 0.86 | 2.24 | 0.33 | 2.18 | 0.90 | 1.05 | 0.20 | 1.23 | 1.85 | 1.70 | 0.26 | 1.09 | 1.57 | 1.50 | 1.26 |
| 4.55 | 0.94 | 2.51 | 0.52 | 2.37 | 1.17 | 0.72 | 0.10 | 0.65 | 1.46 | 1.34 | 0.24 | 0.99 | 1.06 | 1.34 | 0.88 |
| 4.65 | 1.03 | 2.52 | 0.82 | 2.30 | 1.37 | 0.36 | 0.11 | 0.43 | 1.02 | 1.05 | 0.21 | 0.89 | 0.60 | 1.14 | 0.65 |
| 4.75 | 1.12 | 2.24 | 1.14 | 2.13 | 1.52 | 0.26 | 0.12 | 0.32 | 0.90 | 0.85 | 0.22 | 0.74 | 0.50 | 0.86 | 0.41 |
| 4.85 | 1.18 | 1.89 | 1.49 | 1.81 | 1.47 | 0.11 | 0.10 | 0.14 | 0.55 | 0.60 | 0.17 | 0.62 | 0.26 | 0.70 | 0.26 |
| 4.95 | 1.20 | 1.47 | 1.75 | 1.46 | 1.48 | 0.13 | 0.11 | 0.08 | 0.43 | 0.48 | 0.18 | 0.60 | 0.25 | 0.46 | 0.11 |
| 5.05 | 1.26 | 1.06 | 1.90 | 1.07 | 1.37 | 0 | 0.11 | 0.07 | 0.34 | 0.35 | 0.09 | 0.47 | 0.17 | 0.42 | 0.11 |
| 5.15 | 1.25 | 0.74 | 1.91 | 0.82 | 1.25 | 0.12 | 0.11 | 0.03 | 0.23 | 0.39 | 0.12 | 0.45 | 0.28 | 0.37 | 0.06 |
| 5.25 | 1.23 | 0.55 | 1.80 | 0.59 | 1.14 | 0.11 | 0.11 | 0.06 | 0.26 | 0.45 | 0.07 | 0.41 | 0.34 | 0.30 | 0.07 |
| 5.35 | 1.18 | 0.42 | 1.62 | 0.48 | 1.00 | 0.32 | 0.10 | 0.28 | 0.27 | 0.61 | 0.08 | 0.34 | 0.53 | 0.34 | 0.16 |
| 5.45 | 1.17 | 0.35 | 1.39 | 0.42 | 0.96 | 0.54 | 0.08 | 0.63 | 0.27 | 0.76 | 0.05 | 0.33 | 0.87 | 0.42 | 0.16 |
| 5.55 | 1.12 | 0.41 | 1.14 | 0.48 | 0.91 | 1.12 | 0.07 | 1.14 | 0.55 | 0.95 | 0.03 | 0.36 | 1.29 | 0.52 | 0.22 |
| 5.65 | 1.07 | 0.49 | 0.96 | 0.55 | 0.90 | 1.73 | 0.07 | 1.60 | 0.78 | 1.24 | 0.03 | 0.40 | 1.63 | 0.66 | 0.34 |
| 5.75 | 1.06 | 0.72 | 0.79 | 0.75 | 0.87 | 2.26 | 0.07 | 2.34 | 1.05 | 1.39 | 0.03 | 0.43 | 1.89 | 1.05 | 0.50 |
| 5.85 | 1.03 | 0.99 | 0.71 | 0.97 | 0.90 | 2.43 | 0.09 | 2.62 | 1.38 | 1.51 | 0.04 | 0.50 | 1.98 | 1.27 | 0.64 |
| 5.95 | 0.95 | 1.23 | 0.65 | 1.25 | 0.89 | 2.51 | 0.10 | 2.87 | 1.78 | 1.52 | 0.10 | 0.54 | 1.67 | 1.52 | 0.73 |

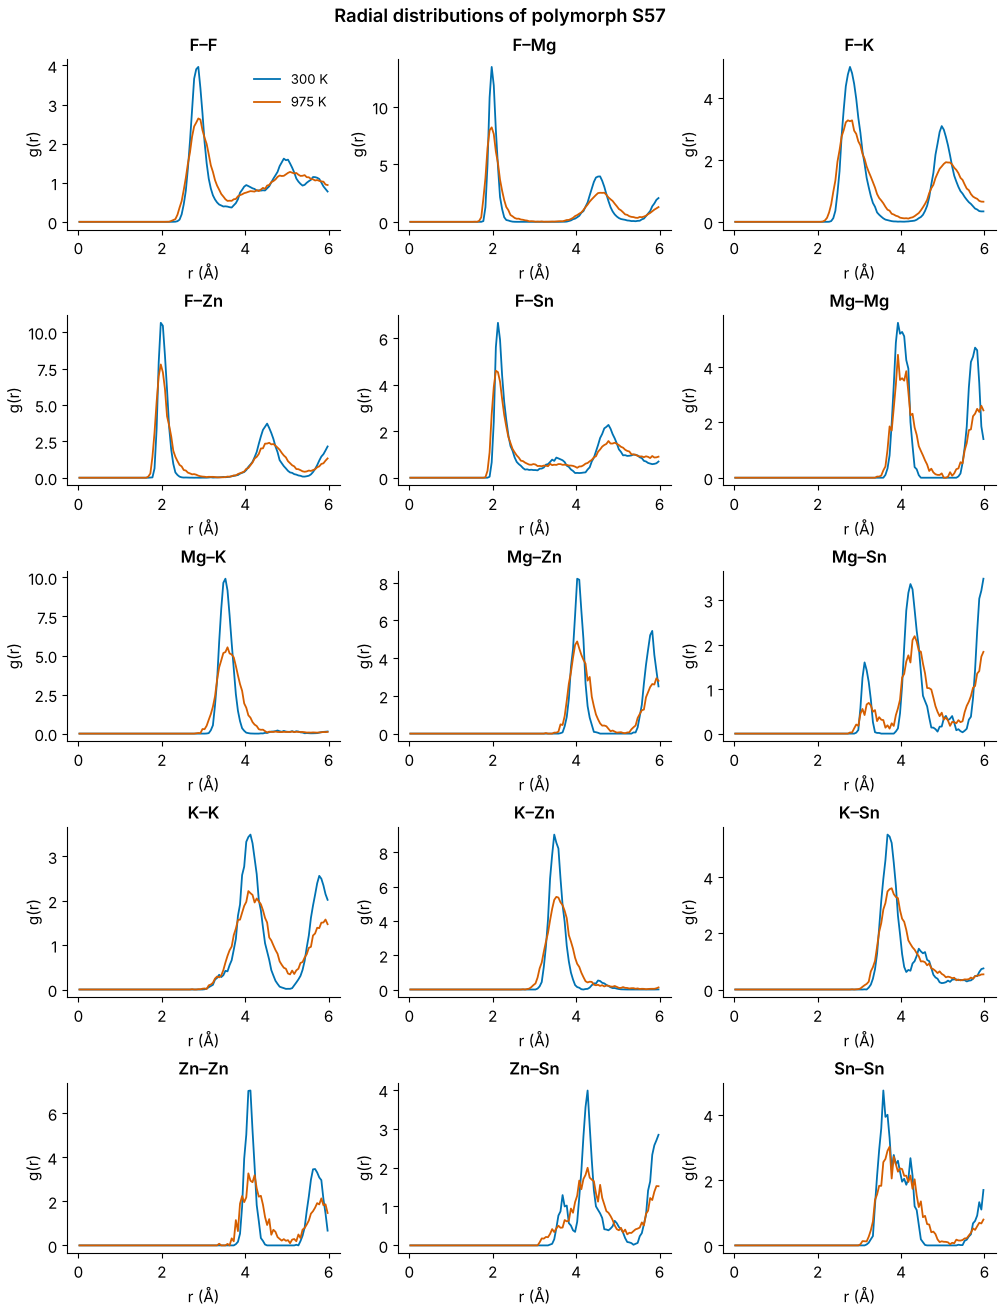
The radial distribution of each pair of elements in polymorph S57, at 300 and 975 K.

The number of neighbours is the integral of 4πr²ρ g(r) out to the minimum after the first peak, on the finer steps. A peak under 0.8 doesn't count, and a pair is left out unless g(r), smoothed, then falls to under 1 and under 0.6 of the peak within the range gathered.

| T (K) | Pair | Peak (Å) | Height | Minimum (Å) | Of the second round the first | Of the first round the second |
| --- | --- | --- | --- | --- | --- | --- |
| 300 | F–F | 2.88 | 4.0 | 3.65 | 7.56 | 7.56 |
| 475 | F–F | 2.88 | 3.4 | 3.60 | 7.37 | 7.37 |
| 650 | F–F | 2.88 | 3.1 | 3.60 | 7.31 | 7.31 |
| 800 | F–F | 2.88 | 2.8 | 3.65 | 7.39 | 7.39 |
| 975 | F–F | 2.88 | 2.6 | 3.65 | 7.29 | 7.29 |
| 300 | F–Mg | 1.98 | 13.5 | 2.70 | 0.67 | 6.00 |
| 475 | F–Mg | 1.98 | 11.8 | 3.05 | 0.67 | 6.00 |
| 650 | F–Mg | 1.98 | 10.3 | 3.20 | 0.67 | 6.00 |
| 800 | F–Mg | 1.98 | 9.1 | 3.25 | 0.67 | 6.00 |
| 975 | F–Mg | 1.98 | 8.2 | 3.30 | 0.66 | 5.97 |
| 300 | F–K | 2.78 | 5.0 | 4.05 | 3.61 | 10.84 |
| 475 | F–K | 2.73 | 4.3 | 4.05 | 3.61 | 10.84 |
| 650 | F–K | 2.78 | 3.9 | 4.05 | 3.61 | 10.84 |
| 800 | F–K | 2.73 | 3.5 | 4.10 | 3.61 | 10.84 |
| 975 | F–K | 2.73 | 3.3 | 4.15 | 3.62 | 10.85 |
| 300 | F–Zn | 1.98 | 10.6 | 2.90 | 0.47 | 5.67 |
| 475 | F–Zn | 1.98 | 9.4 | 2.95 | 0.47 | 5.69 |
| 650 | F–Zn | 2.02 | 8.6 | 3.05 | 0.48 | 5.71 |
| 800 | F–Zn | 1.98 | 8.0 | 3.20 | 0.48 | 5.72 |
| 975 | F–Zn | 1.98 | 7.8 | 3.40 | 0.49 | 5.88 |
| 300 | F–Sn | 2.12 | 6.7 | 3.00 | 0.72 | 5.20 |
| 475 | F–Sn | 2.12 | 5.7 | 3.00 | 0.72 | 5.16 |
| 650 | F–Sn | 2.12 | 5.3 | 3.00 | 0.71 | 5.13 |
| 800 | F–Sn | 2.12 | 5.1 | 3.00 | 0.71 | 5.12 |
| 975 | F–Sn | 2.08 | 4.6 | 3.20 | 0.76 | 5.44 |
| 300 | Mg–Mg | 3.93 | 5.6 | 4.60 | 2.00 | 2.00 |
| 475 | Mg–Mg | 3.98 | 6.4 | 4.90 | 2.00 | 2.00 |
| 650 | Mg–Mg | 3.98 | 5.1 | 5.00 | 2.00 | 2.00 |
| 800 | Mg–Mg | 3.98 | 4.6 | 4.90 | 1.99 | 1.99 |
| 975 | Mg–Mg | 3.93 | 4.4 | 5.10 | 2.00 | 2.00 |
| 300 | Mg–K | 3.53 | 9.9 | 4.25 | 7.50 | 2.50 |
| 475 | Mg–K | 3.53 | 8.3 | 4.40 | 7.51 | 2.50 |
| 650 | Mg–K | 3.53 | 6.9 | 4.45 | 7.51 | 2.50 |
| 800 | Mg–K | 3.53 | 6.4 | 5.65 | 7.98 | 2.66 |
| 975 | Mg–K | 3.58 | 5.5 | 5.60 | 7.93 | 2.64 |
| 300 | Mg–Zn | 4.03 | 8.2 | 4.70 | 1.75 | 2.33 |
| 475 | Mg–Zn | 4.03 | 7.0 | 4.95 | 1.75 | 2.33 |
| 650 | Mg–Zn | 4.08 | 5.6 | 5.00 | 1.75 | 2.33 |
| 800 | Mg–Zn | 4.03 | 5.2 | 5.10 | 1.75 | 2.33 |
| 975 | Mg–Zn | 4.03 | 4.9 | 5.20 | 1.75 | 2.34 |
| 300 | Mg–Sn | 3.12 | 1.6 | 3.65 | 0.25 | 0.20 |
| 475 | Mg–Sn | 3.18 | 1.3 | 3.75 | 0.25 | 0.20 |
| 650 | Mg–Sn | 3.18 | 1.2 | 3.70 | 0.25 | 0.20 |
| 800 | Mg–Sn | 3.23 | 0.9 | 3.70 | 0.25 | 0.20 |
| 975 | Mg–Sn | 4.33 | 2.2 | 5.25 | 2.11 | 1.69 |
| 300 | K–K | 4.12 | 3.5 | 5.05 | 6.00 | 6.00 |
| 475 | K–K | 4.12 | 3.1 | 5.05 | 6.00 | 6.00 |
| 650 | K–K | 4.12 | 2.5 | 5.10 | 6.03 | 6.03 |
| 800 | K–K | 4.17 | 2.5 | 5.10 | 6.01 | 6.01 |
| 975 | K–K | 4.08 | 2.2 | 5.10 | 5.95 | 5.95 |
| 300 | K–Zn | 3.48 | 9.0 | 5.35 | 2.00 | 8.00 |
| 475 | K–Zn | 3.48 | 7.5 | 5.70 | 2.00 | 8.00 |
| 650 | K–Zn | 3.53 | 6.7 | 5.70 | 2.00 | 8.00 |
| 800 | K–Zn | 3.48 | 6.0 | 5.60 | 2.00 | 8.00 |
| 975 | K–Zn | 3.53 | 5.4 | 5.70 | 2.00 | 7.99 |
| 300 | K–Sn | 3.68 | 5.5 | 4.20 | 2.37 | 5.69 |
| 475 | K–Sn | 3.73 | 4.8 | 5.15 | 3.43 | 8.22 |
| 650 | K–Sn | 3.78 | 4.4 | 5.35 | 3.53 | 8.46 |
| 800 | K–Sn | 3.78 | 4.1 | 5.35 | 3.51 | 8.42 |
| 975 | K–Sn | 3.78 | 3.6 | 5.45 | 3.53 | 8.47 |
| 300 | Zn–Zn | 4.12 | 7.0 | 4.65 | 1.33 | 1.33 |
| 475 | Zn–Zn | 4.08 | 5.4 | 4.85 | 1.33 | 1.33 |
| 650 | Zn–Zn | 4.17 | 4.5 | 4.95 | 1.33 | 1.33 |
| 800 | Zn–Zn | 4.17 | 4.2 | 5.05 | 1.33 | 1.33 |
| 975 | Zn–Zn | 4.08 | 3.3 | 5.10 | 1.34 | 1.34 |
| 300 | Zn–Sn | 3.68 | 1.3 | 3.95 | 0.34 | 0.20 |
| 475 | Zn–Sn | 4.23 | 3.1 | 5.40 | 2.33 | 1.40 |
| 650 | Zn–Sn | 4.28 | 2.7 | 5.40 | 2.32 | 1.39 |
| 800 | Zn–Sn | 4.28 | 2.2 | 5.35 | 2.27 | 1.36 |
| 975 | Zn–Sn | 4.28 | 2.0 | 5.30 | 2.16 | 1.30 |
| 300 | Sn–Sn | 3.58 | 4.7 | 4.75 | 2.80 | 2.80 |
| 475 | Sn–Sn | 3.62 | 3.9 | 5.25 | 2.80 | 2.80 |
| 650 | Sn–Sn | 3.62 | 3.5 | 5.10 | 2.80 | 2.80 |
| 800 | Sn–Sn | 3.68 | 3.3 | 5.25 | 2.80 | 2.80 |
| 975 | Sn–Sn | 3.73 | 3.0 | 5.20 | 2.79 | 2.79 |

### Vibrational spectra

Each element's spectrum is the power of the Fourier transform of its velocities, in overlapping windows of 4 ps, with the frequencies corrected for the time step. For comparison the 1440 harmonic modes of the same box were found at 0 K by finite displacements, up to 17.8 THz, and none is imaginary beyond 0.3i THz. The difference between the two is from expansion and anharmonic motion.

The spectrum of F in 1/THz, smoothed by a Gaussian of σ = 0.15 THz, up to 20.4 THz and without the empty rows:

| THz | Harmonic | 300 K | 475 K | 650 K | 800 K | 975 K |
| --- | --- | --- | --- | --- | --- | --- |
| 0.12 | 0.002 | 0.000 | 0.000 | 0.001 | 0.001 | 0.002 |
| 0.38 | 0.000 | 0.001 | 0.001 | 0.002 | 0.003 | 0.005 |
| 0.62 | 0.001 | 0.004 | 0.004 | 0.005 | 0.007 | 0.012 |
| 0.88 | 0.007 | 0.010 | 0.011 | 0.013 | 0.014 | 0.020 |
| 1.12 | 0.017 | 0.016 | 0.017 | 0.020 | 0.021 | 0.028 |
| 1.38 | 0.022 | 0.021 | 0.024 | 0.025 | 0.030 | 0.037 |
| 1.62 | 0.032 | 0.029 | 0.032 | 0.033 | 0.040 | 0.046 |
| 1.88 | 0.040 | 0.040 | 0.041 | 0.042 | 0.049 | 0.055 |
| 2.12 | 0.051 | 0.051 | 0.052 | 0.052 | 0.059 | 0.063 |
| 2.38 | 0.060 | 0.058 | 0.061 | 0.062 | 0.069 | 0.072 |
| 2.62 | 0.061 | 0.063 | 0.071 | 0.072 | 0.079 | 0.082 |
| 2.88 | 0.074 | 0.072 | 0.081 | 0.080 | 0.089 | 0.089 |
| 3.12 | 0.076 | 0.083 | 0.087 | 0.086 | 0.096 | 0.093 |
| 3.38 | 0.081 | 0.091 | 0.092 | 0.090 | 0.100 | 0.096 |
| 3.62 | 0.089 | 0.096 | 0.098 | 0.097 | 0.105 | 0.101 |
| 3.88 | 0.093 | 0.099 | 0.102 | 0.105 | 0.108 | 0.106 |
| 4.12 | 0.096 | 0.106 | 0.107 | 0.109 | 0.111 | 0.111 |
| 4.38 | 0.108 | 0.114 | 0.111 | 0.114 | 0.113 | 0.114 |
| 4.62 | 0.115 | 0.116 | 0.115 | 0.115 | 0.113 | 0.114 |
| 4.88 | 0.116 | 0.115 | 0.117 | 0.113 | 0.114 | 0.111 |
| 5.12 | 0.115 | 0.118 | 0.119 | 0.114 | 0.116 | 0.108 |
| 5.38 | 0.122 | 0.123 | 0.121 | 0.116 | 0.116 | 0.107 |
| 5.62 | 0.118 | 0.125 | 0.118 | 0.116 | 0.114 | 0.108 |
| 5.88 | 0.124 | 0.120 | 0.113 | 0.114 | 0.110 | 0.107 |
| 6.12 | 0.117 | 0.114 | 0.109 | 0.110 | 0.105 | 0.104 |
| 6.38 | 0.113 | 0.108 | 0.106 | 0.103 | 0.102 | 0.101 |
| 6.62 | 0.105 | 0.102 | 0.102 | 0.099 | 0.102 | 0.102 |
| 6.88 | 0.108 | 0.097 | 0.098 | 0.098 | 0.100 | 0.102 |
| 7.12 | 0.099 | 0.092 | 0.096 | 0.098 | 0.097 | 0.098 |
| 7.38 | 0.092 | 0.089 | 0.095 | 0.096 | 0.095 | 0.096 |
| 7.62 | 0.083 | 0.089 | 0.093 | 0.092 | 0.093 | 0.094 |
| 7.88 | 0.080 | 0.087 | 0.091 | 0.091 | 0.088 | 0.089 |
| 8.12 | 0.081 | 0.081 | 0.088 | 0.089 | 0.084 | 0.084 |
| 8.38 | 0.075 | 0.077 | 0.084 | 0.085 | 0.081 | 0.080 |
| 8.62 | 0.067 | 0.076 | 0.082 | 0.081 | 0.078 | 0.076 |
| 8.88 | 0.062 | 0.078 | 0.078 | 0.077 | 0.073 | 0.071 |
| 9.12 | 0.067 | 0.077 | 0.073 | 0.074 | 0.068 | 0.066 |
| 9.38 | 0.080 | 0.073 | 0.072 | 0.069 | 0.064 | 0.062 |
| 9.62 | 0.077 | 0.069 | 0.069 | 0.064 | 0.061 | 0.058 |
| 9.88 | 0.071 | 0.066 | 0.063 | 0.061 | 0.057 | 0.053 |
| 10.12 | 0.069 | 0.062 | 0.060 | 0.058 | 0.054 | 0.051 |
| 10.38 | 0.055 | 0.058 | 0.057 | 0.056 | 0.051 | 0.049 |
| 10.62 | 0.054 | 0.057 | 0.054 | 0.055 | 0.049 | 0.048 |
| 10.88 | 0.067 | 0.057 | 0.051 | 0.051 | 0.048 | 0.045 |
| 11.12 | 0.065 | 0.053 | 0.048 | 0.047 | 0.045 | 0.042 |
| 11.38 | 0.057 | 0.049 | 0.045 | 0.045 | 0.041 | 0.040 |
| 11.62 | 0.050 | 0.045 | 0.042 | 0.042 | 0.038 | 0.039 |
| 11.88 | 0.046 | 0.041 | 0.039 | 0.039 | 0.036 | 0.037 |
| 12.12 | 0.050 | 0.039 | 0.037 | 0.037 | 0.035 | 0.036 |
| 12.38 | 0.038 | 0.037 | 0.035 | 0.035 | 0.034 | 0.034 |
| 12.62 | 0.034 | 0.034 | 0.034 | 0.034 | 0.033 | 0.034 |
| 12.88 | 0.035 | 0.032 | 0.033 | 0.034 | 0.032 | 0.033 |
| 13.12 | 0.022 | 0.032 | 0.032 | 0.034 | 0.032 | 0.033 |
| 13.38 | 0.029 | 0.035 | 0.032 | 0.034 | 0.032 | 0.032 |
| 13.62 | 0.032 | 0.035 | 0.032 | 0.033 | 0.032 | 0.031 |
| 13.88 | 0.038 | 0.033 | 0.032 | 0.032 | 0.030 | 0.030 |
| 14.12 | 0.030 | 0.032 | 0.031 | 0.030 | 0.028 | 0.029 |
| 14.38 | 0.032 | 0.031 | 0.028 | 0.028 | 0.027 | 0.026 |
| 14.62 | 0.037 | 0.028 | 0.025 | 0.025 | 0.025 | 0.024 |
| 14.88 | 0.042 | 0.024 | 0.020 | 0.021 | 0.022 | 0.021 |
| 15.12 | 0.019 | 0.020 | 0.016 | 0.018 | 0.019 | 0.019 |
| 15.38 | 0.021 | 0.015 | 0.014 | 0.016 | 0.016 | 0.016 |
| 15.62 | 0.017 | 0.011 | 0.012 | 0.014 | 0.014 | 0.013 |
| 15.88 | 0.007 | 0.010 | 0.012 | 0.012 | 0.011 | 0.011 |
| 16.12 | 0.001 | 0.012 | 0.012 | 0.010 | 0.009 | 0.010 |
| 16.38 | 0.000 | 0.013 | 0.010 | 0.008 | 0.008 | 0.009 |
| 16.62 | 0.003 | 0.012 | 0.008 | 0.007 | 0.007 | 0.007 |
| 16.88 | 0.018 | 0.009 | 0.006 | 0.006 | 0.006 | 0.006 |
| 17.12 | 0.008 | 0.005 | 0.005 | 0.005 | 0.005 | 0.005 |
| 17.38 | 0.004 | 0.004 | 0.004 | 0.004 | 0.004 | 0.005 |
| 17.62 | 0.013 | 0.003 | 0.003 | 0.004 | 0.004 | 0.004 |
| 17.88 | 0.006 | 0.002 | 0.003 | 0.003 | 0.003 | 0.004 |
| 18.12 | 0.001 | 0.002 | 0.002 | 0.003 | 0.003 | 0.003 |
| 18.38 | 0.000 | 0.002 | 0.002 | 0.002 | 0.003 | 0.003 |
| 18.62 | 0.000 | 0.001 | 0.002 | 0.002 | 0.003 | 0.003 |
| 18.88 | 0.000 | 0.001 | 0.002 | 0.002 | 0.002 | 0.003 |
| 19.12 | 0.000 | 0.001 | 0.001 | 0.002 | 0.002 | 0.002 |
| 19.38 | 0.000 | 0.001 | 0.001 | 0.002 | 0.002 | 0.002 |
| 19.62 | 0.000 | 0.001 | 0.001 | 0.002 | 0.002 | 0.002 |
| 19.88 | 0.000 | 0.001 | 0.001 | 0.001 | 0.002 | 0.002 |
| 20.12 | 0.000 | 0.001 | 0.001 | 0.001 | 0.001 | 0.002 |
| 20.38 | 0.000 | 0.001 | 0.001 | 0.001 | 0.001 | 0.002 |

The spectrum of Mg in 1/THz, smoothed by a Gaussian of σ = 0.15 THz, up to 20.4 THz and without the empty rows:

| THz | Harmonic | 300 K | 475 K | 650 K | 800 K | 975 K |
| --- | --- | --- | --- | --- | --- | --- |
| 0.12 | 0.003 | 0.000 | 0.000 | 0.000 | 0.000 | 0.001 |
| 0.38 | 0.000 | 0.000 | 0.000 | 0.001 | 0.001 | 0.003 |
| 0.62 | 0.000 | 0.002 | 0.002 | 0.004 | 0.005 | 0.008 |
| 0.88 | 0.004 | 0.006 | 0.006 | 0.009 | 0.009 | 0.013 |
| 1.12 | 0.008 | 0.009 | 0.009 | 0.012 | 0.013 | 0.016 |
| 1.38 | 0.009 | 0.011 | 0.013 | 0.013 | 0.016 | 0.020 |
| 1.62 | 0.013 | 0.015 | 0.016 | 0.016 | 0.020 | 0.025 |
| 1.88 | 0.015 | 0.018 | 0.019 | 0.020 | 0.025 | 0.030 |
| 2.12 | 0.017 | 0.021 | 0.023 | 0.026 | 0.031 | 0.035 |
| 2.38 | 0.022 | 0.023 | 0.027 | 0.031 | 0.037 | 0.039 |
| 2.62 | 0.022 | 0.025 | 0.032 | 0.036 | 0.043 | 0.045 |
| 2.88 | 0.029 | 0.033 | 0.040 | 0.041 | 0.048 | 0.049 |
| 3.12 | 0.032 | 0.040 | 0.044 | 0.043 | 0.049 | 0.050 |
| 3.38 | 0.034 | 0.042 | 0.044 | 0.044 | 0.049 | 0.050 |
| 3.62 | 0.036 | 0.043 | 0.044 | 0.044 | 0.048 | 0.051 |
| 3.88 | 0.041 | 0.044 | 0.044 | 0.042 | 0.045 | 0.049 |
| 4.12 | 0.041 | 0.043 | 0.042 | 0.040 | 0.042 | 0.045 |
| 4.38 | 0.034 | 0.039 | 0.039 | 0.039 | 0.040 | 0.044 |
| 4.62 | 0.032 | 0.035 | 0.038 | 0.039 | 0.040 | 0.046 |
| 4.88 | 0.032 | 0.032 | 0.037 | 0.037 | 0.042 | 0.045 |
| 5.12 | 0.029 | 0.031 | 0.035 | 0.036 | 0.041 | 0.044 |
| 5.38 | 0.030 | 0.031 | 0.035 | 0.038 | 0.041 | 0.045 |
| 5.62 | 0.027 | 0.032 | 0.038 | 0.041 | 0.046 | 0.050 |
| 5.88 | 0.025 | 0.034 | 0.041 | 0.046 | 0.050 | 0.053 |
| 6.12 | 0.025 | 0.038 | 0.045 | 0.050 | 0.052 | 0.056 |
| 6.38 | 0.031 | 0.044 | 0.049 | 0.055 | 0.055 | 0.058 |
| 6.62 | 0.038 | 0.050 | 0.054 | 0.059 | 0.057 | 0.061 |
| 6.88 | 0.046 | 0.053 | 0.057 | 0.060 | 0.060 | 0.064 |
| 7.12 | 0.054 | 0.055 | 0.060 | 0.061 | 0.062 | 0.067 |
| 7.38 | 0.056 | 0.057 | 0.064 | 0.063 | 0.065 | 0.070 |
| 7.62 | 0.057 | 0.059 | 0.069 | 0.067 | 0.071 | 0.071 |
| 7.88 | 0.057 | 0.065 | 0.077 | 0.073 | 0.077 | 0.076 |
| 8.12 | 0.067 | 0.073 | 0.081 | 0.077 | 0.080 | 0.082 |
| 8.38 | 0.081 | 0.078 | 0.083 | 0.081 | 0.084 | 0.089 |
| 8.62 | 0.080 | 0.085 | 0.088 | 0.090 | 0.088 | 0.093 |
| 8.88 | 0.075 | 0.097 | 0.093 | 0.095 | 0.096 | 0.092 |
| 9.12 | 0.076 | 0.103 | 0.098 | 0.100 | 0.102 | 0.093 |
| 9.38 | 0.108 | 0.101 | 0.106 | 0.107 | 0.104 | 0.097 |
| 9.62 | 0.122 | 0.103 | 0.112 | 0.112 | 0.104 | 0.099 |
| 9.88 | 0.117 | 0.111 | 0.116 | 0.117 | 0.107 | 0.101 |
| 10.12 | 0.122 | 0.112 | 0.118 | 0.119 | 0.109 | 0.104 |
| 10.38 | 0.100 | 0.112 | 0.116 | 0.122 | 0.107 | 0.106 |
| 10.62 | 0.098 | 0.117 | 0.117 | 0.120 | 0.106 | 0.106 |
| 10.88 | 0.132 | 0.122 | 0.120 | 0.113 | 0.106 | 0.102 |
| 11.12 | 0.139 | 0.121 | 0.112 | 0.108 | 0.102 | 0.097 |
| 11.38 | 0.119 | 0.116 | 0.104 | 0.105 | 0.097 | 0.094 |
| 11.62 | 0.111 | 0.107 | 0.100 | 0.099 | 0.091 | 0.090 |
| 11.88 | 0.124 | 0.099 | 0.095 | 0.090 | 0.086 | 0.082 |
| 12.12 | 0.117 | 0.095 | 0.091 | 0.085 | 0.084 | 0.073 |
| 12.38 | 0.083 | 0.091 | 0.087 | 0.083 | 0.080 | 0.069 |
| 12.62 | 0.081 | 0.083 | 0.085 | 0.080 | 0.075 | 0.067 |
| 12.88 | 0.104 | 0.074 | 0.080 | 0.077 | 0.071 | 0.065 |
| 13.12 | 0.062 | 0.072 | 0.071 | 0.072 | 0.066 | 0.062 |
| 13.38 | 0.051 | 0.076 | 0.066 | 0.066 | 0.062 | 0.059 |
| 13.62 | 0.049 | 0.078 | 0.067 | 0.061 | 0.061 | 0.056 |
| 13.88 | 0.091 | 0.078 | 0.069 | 0.059 | 0.058 | 0.055 |
| 14.12 | 0.093 | 0.076 | 0.066 | 0.056 | 0.056 | 0.053 |
| 14.38 | 0.090 | 0.073 | 0.060 | 0.055 | 0.055 | 0.050 |
| 14.62 | 0.083 | 0.070 | 0.053 | 0.053 | 0.053 | 0.046 |
| 14.88 | 0.102 | 0.062 | 0.044 | 0.047 | 0.048 | 0.043 |
| 15.12 | 0.052 | 0.052 | 0.037 | 0.041 | 0.043 | 0.040 |
| 15.38 | 0.078 | 0.039 | 0.033 | 0.035 | 0.038 | 0.035 |
| 15.62 | 0.078 | 0.028 | 0.031 | 0.031 | 0.033 | 0.030 |
| 15.88 | 0.035 | 0.024 | 0.030 | 0.027 | 0.027 | 0.026 |
| 16.12 | 0.006 | 0.028 | 0.029 | 0.024 | 0.023 | 0.023 |
| 16.38 | 0.000 | 0.034 | 0.026 | 0.021 | 0.020 | 0.021 |
| 16.62 | 0.006 | 0.037 | 0.021 | 0.017 | 0.017 | 0.018 |
| 16.88 | 0.039 | 0.030 | 0.017 | 0.015 | 0.014 | 0.016 |
| 17.12 | 0.016 | 0.018 | 0.013 | 0.013 | 0.012 | 0.014 |
| 17.38 | 0.019 | 0.011 | 0.011 | 0.011 | 0.012 | 0.013 |
| 17.62 | 0.060 | 0.008 | 0.009 | 0.010 | 0.011 | 0.011 |
| 17.88 | 0.028 | 0.007 | 0.008 | 0.009 | 0.009 | 0.010 |
| 18.12 | 0.003 | 0.006 | 0.007 | 0.008 | 0.008 | 0.009 |
| 18.38 | 0.000 | 0.005 | 0.006 | 0.007 | 0.007 | 0.008 |
| 18.62 | 0.000 | 0.004 | 0.006 | 0.006 | 0.007 | 0.007 |
| 18.88 | 0.000 | 0.004 | 0.005 | 0.006 | 0.006 | 0.007 |
| 19.12 | 0.000 | 0.003 | 0.004 | 0.005 | 0.006 | 0.006 |
| 19.38 | 0.000 | 0.003 | 0.004 | 0.005 | 0.005 | 0.006 |
| 19.62 | 0.000 | 0.003 | 0.004 | 0.004 | 0.005 | 0.006 |
| 19.88 | 0.000 | 0.002 | 0.004 | 0.004 | 0.004 | 0.005 |
| 20.12 | 0.000 | 0.002 | 0.003 | 0.004 | 0.004 | 0.005 |
| 20.38 | 0.000 | 0.002 | 0.003 | 0.004 | 0.004 | 0.004 |

The spectrum of K in 1/THz, smoothed by a Gaussian of σ = 0.15 THz, up to 20.4 THz and without the empty rows:

| THz | Harmonic | 300 K | 475 K | 650 K | 800 K | 975 K |
| --- | --- | --- | --- | --- | --- | --- |
| 0.12 | 0.005 | 0.000 | 0.000 | 0.001 | 0.001 | 0.001 |
| 0.38 | 0.000 | 0.001 | 0.001 | 0.002 | 0.003 | 0.006 |
| 0.62 | 0.001 | 0.005 | 0.006 | 0.008 | 0.010 | 0.018 |
| 0.88 | 0.011 | 0.015 | 0.016 | 0.022 | 0.023 | 0.033 |
| 1.12 | 0.023 | 0.025 | 0.029 | 0.035 | 0.038 | 0.049 |
| 1.38 | 0.030 | 0.034 | 0.043 | 0.047 | 0.056 | 0.068 |
| 1.62 | 0.048 | 0.053 | 0.062 | 0.067 | 0.079 | 0.094 |
| 1.88 | 0.065 | 0.081 | 0.089 | 0.096 | 0.107 | 0.124 |
| 2.12 | 0.098 | 0.116 | 0.121 | 0.132 | 0.142 | 0.153 |
| 2.38 | 0.152 | 0.151 | 0.157 | 0.172 | 0.183 | 0.188 |
| 2.62 | 0.192 | 0.192 | 0.207 | 0.219 | 0.228 | 0.231 |
| 2.88 | 0.263 | 0.250 | 0.270 | 0.271 | 0.271 | 0.269 |
| 3.12 | 0.328 | 0.313 | 0.319 | 0.310 | 0.306 | 0.298 |
| 3.38 | 0.358 | 0.358 | 0.343 | 0.329 | 0.328 | 0.315 |
| 3.62 | 0.374 | 0.368 | 0.346 | 0.331 | 0.332 | 0.313 |
| 3.88 | 0.351 | 0.339 | 0.331 | 0.311 | 0.312 | 0.295 |
| 4.12 | 0.307 | 0.297 | 0.297 | 0.281 | 0.275 | 0.265 |
| 4.38 | 0.258 | 0.261 | 0.255 | 0.246 | 0.233 | 0.221 |
| 4.62 | 0.221 | 0.217 | 0.215 | 0.208 | 0.193 | 0.181 |
| 4.88 | 0.173 | 0.177 | 0.178 | 0.173 | 0.157 | 0.147 |
| 5.12 | 0.141 | 0.152 | 0.144 | 0.140 | 0.126 | 0.115 |
| 5.38 | 0.142 | 0.125 | 0.108 | 0.107 | 0.098 | 0.090 |
| 5.62 | 0.106 | 0.093 | 0.078 | 0.079 | 0.075 | 0.072 |
| 5.88 | 0.082 | 0.069 | 0.059 | 0.061 | 0.058 | 0.059 |
| 6.12 | 0.053 | 0.051 | 0.047 | 0.048 | 0.046 | 0.049 |
| 6.38 | 0.039 | 0.039 | 0.037 | 0.038 | 0.038 | 0.041 |
| 6.62 | 0.032 | 0.031 | 0.030 | 0.030 | 0.032 | 0.035 |
| 6.88 | 0.031 | 0.024 | 0.025 | 0.025 | 0.027 | 0.029 |
| 7.12 | 0.021 | 0.019 | 0.021 | 0.022 | 0.023 | 0.025 |
| 7.38 | 0.013 | 0.015 | 0.017 | 0.019 | 0.020 | 0.021 |
| 7.62 | 0.010 | 0.013 | 0.015 | 0.016 | 0.017 | 0.018 |
| 7.88 | 0.007 | 0.011 | 0.013 | 0.014 | 0.015 | 0.016 |
| 8.12 | 0.005 | 0.009 | 0.011 | 0.013 | 0.013 | 0.015 |
| 8.38 | 0.005 | 0.008 | 0.010 | 0.011 | 0.012 | 0.013 |
| 8.62 | 0.004 | 0.007 | 0.009 | 0.010 | 0.011 | 0.012 |
| 8.88 | 0.003 | 0.007 | 0.008 | 0.009 | 0.010 | 0.011 |
| 9.12 | 0.004 | 0.007 | 0.007 | 0.009 | 0.009 | 0.010 |
| 9.38 | 0.004 | 0.006 | 0.007 | 0.008 | 0.008 | 0.009 |
| 9.62 | 0.004 | 0.006 | 0.006 | 0.007 | 0.007 | 0.008 |
| 9.88 | 0.003 | 0.005 | 0.006 | 0.006 | 0.007 | 0.007 |
| 10.12 | 0.003 | 0.004 | 0.005 | 0.006 | 0.006 | 0.007 |
| 10.38 | 0.002 | 0.004 | 0.005 | 0.005 | 0.006 | 0.006 |
| 10.62 | 0.002 | 0.004 | 0.004 | 0.005 | 0.005 | 0.005 |
| 10.88 | 0.003 | 0.003 | 0.004 | 0.004 | 0.004 | 0.005 |
| 11.12 | 0.002 | 0.003 | 0.003 | 0.004 | 0.004 | 0.004 |
| 11.38 | 0.002 | 0.003 | 0.003 | 0.003 | 0.004 | 0.004 |
| 11.62 | 0.001 | 0.002 | 0.002 | 0.003 | 0.003 | 0.003 |
| 11.88 | 0.001 | 0.002 | 0.002 | 0.003 | 0.003 | 0.003 |
| 12.12 | 0.001 | 0.002 | 0.002 | 0.002 | 0.003 | 0.003 |
| 12.38 | 0.001 | 0.002 | 0.002 | 0.002 | 0.002 | 0.003 |
| 12.62 | 0.001 | 0.001 | 0.002 | 0.002 | 0.002 | 0.003 |
| 12.88 | 0.001 | 0.001 | 0.002 | 0.002 | 0.002 | 0.002 |
| 13.12 | 0.001 | 0.001 | 0.001 | 0.002 | 0.002 | 0.002 |
| 13.38 | 0.001 | 0.001 | 0.001 | 0.002 | 0.002 | 0.002 |
| 13.62 | 0.001 | 0.001 | 0.001 | 0.002 | 0.002 | 0.002 |
| 13.88 | 0.001 | 0.001 | 0.001 | 0.002 | 0.002 | 0.002 |
| 14.12 | 0.001 | 0.001 | 0.001 | 0.001 | 0.001 | 0.002 |
| 14.38 | 0.001 | 0.001 | 0.001 | 0.001 | 0.001 | 0.001 |
| 14.62 | 0.001 | 0.001 | 0.001 | 0.001 | 0.001 | 0.001 |
| 14.88 | 0.001 | 0.001 | 0.001 | 0.001 | 0.001 | 0.001 |
| 15.12 | 0.001 | 0.001 | 0.001 | 0.001 | 0.001 | 0.001 |
| 15.38 | 0.000 | 0.001 | 0.001 | 0.001 | 0.001 | 0.001 |
| 15.62 | 0.001 | 0.000 | 0.000 | 0.001 | 0.001 | 0.001 |
| 15.88 | 0.000 | 0.000 | 0.000 | 0.000 | 0.001 | 0.001 |
| 16.12 | 0.000 | 0.000 | 0.000 | 0.000 | 0.000 | 0.001 |

The spectrum of Zn in 1/THz, smoothed by a Gaussian of σ = 0.15 THz, up to 20.4 THz and without the empty rows:

| THz | Harmonic | 300 K | 475 K | 650 K | 800 K | 975 K |
| --- | --- | --- | --- | --- | --- | --- |
| 0.12 | 0.008 | 0.000 | 0.000 | 0.001 | 0.001 | 0.002 |
| 0.38 | 0.001 | 0.001 | 0.002 | 0.002 | 0.004 | 0.009 |
| 0.62 | 0.001 | 0.006 | 0.007 | 0.010 | 0.013 | 0.025 |
| 0.88 | 0.012 | 0.018 | 0.017 | 0.027 | 0.028 | 0.043 |
| 1.12 | 0.021 | 0.025 | 0.025 | 0.038 | 0.042 | 0.061 |
| 1.38 | 0.021 | 0.029 | 0.036 | 0.047 | 0.061 | 0.084 |
| 1.62 | 0.037 | 0.045 | 0.057 | 0.068 | 0.088 | 0.118 |
| 1.88 | 0.052 | 0.069 | 0.083 | 0.094 | 0.116 | 0.149 |
| 2.12 | 0.071 | 0.096 | 0.110 | 0.120 | 0.147 | 0.167 |
| 2.38 | 0.100 | 0.120 | 0.134 | 0.147 | 0.173 | 0.177 |
| 2.62 | 0.112 | 0.136 | 0.154 | 0.171 | 0.186 | 0.177 |
| 2.88 | 0.136 | 0.149 | 0.171 | 0.184 | 0.183 | 0.169 |
| 3.12 | 0.146 | 0.164 | 0.180 | 0.176 | 0.171 | 0.159 |
| 3.38 | 0.163 | 0.175 | 0.177 | 0.160 | 0.160 | 0.144 |
| 3.62 | 0.166 | 0.166 | 0.167 | 0.154 | 0.150 | 0.129 |
| 3.88 | 0.143 | 0.145 | 0.152 | 0.151 | 0.135 | 0.125 |
| 4.12 | 0.139 | 0.135 | 0.138 | 0.141 | 0.126 | 0.129 |
| 4.38 | 0.140 | 0.136 | 0.127 | 0.131 | 0.124 | 0.130 |
| 4.62 | 0.138 | 0.132 | 0.121 | 0.131 | 0.127 | 0.129 |
| 4.88 | 0.135 | 0.132 | 0.125 | 0.135 | 0.132 | 0.129 |
| 5.12 | 0.132 | 0.137 | 0.138 | 0.137 | 0.134 | 0.129 |
| 5.38 | 0.142 | 0.146 | 0.152 | 0.136 | 0.138 | 0.125 |
| 5.62 | 0.158 | 0.165 | 0.158 | 0.136 | 0.139 | 0.122 |
| 5.88 | 0.197 | 0.180 | 0.160 | 0.140 | 0.132 | 0.115 |
| 6.12 | 0.199 | 0.178 | 0.151 | 0.136 | 0.117 | 0.103 |
| 6.38 | 0.194 | 0.159 | 0.133 | 0.116 | 0.103 | 0.098 |
| 6.62 | 0.164 | 0.131 | 0.113 | 0.094 | 0.090 | 0.087 |
| 6.88 | 0.125 | 0.100 | 0.091 | 0.079 | 0.078 | 0.073 |
| 7.12 | 0.091 | 0.076 | 0.072 | 0.069 | 0.066 | 0.063 |
| 7.38 | 0.071 | 0.060 | 0.061 | 0.061 | 0.055 | 0.052 |
| 7.62 | 0.055 | 0.048 | 0.052 | 0.051 | 0.047 | 0.044 |
| 7.88 | 0.037 | 0.040 | 0.044 | 0.042 | 0.042 | 0.039 |
| 8.12 | 0.031 | 0.035 | 0.039 | 0.039 | 0.037 | 0.034 |
| 8.38 | 0.030 | 0.032 | 0.034 | 0.037 | 0.033 | 0.031 |
| 8.62 | 0.029 | 0.031 | 0.031 | 0.033 | 0.029 | 0.028 |
| 8.88 | 0.025 | 0.029 | 0.028 | 0.029 | 0.027 | 0.026 |
| 9.12 | 0.019 | 0.027 | 0.026 | 0.027 | 0.026 | 0.026 |
| 9.38 | 0.022 | 0.026 | 0.026 | 0.026 | 0.025 | 0.026 |
| 9.62 | 0.025 | 0.027 | 0.025 | 0.025 | 0.025 | 0.025 |
| 9.88 | 0.031 | 0.027 | 0.026 | 0.025 | 0.024 | 0.024 |
| 10.12 | 0.035 | 0.025 | 0.026 | 0.025 | 0.023 | 0.024 |
| 10.38 | 0.025 | 0.023 | 0.025 | 0.024 | 0.023 | 0.025 |
| 10.62 | 0.020 | 0.023 | 0.024 | 0.024 | 0.023 | 0.024 |
| 10.88 | 0.023 | 0.024 | 0.023 | 0.025 | 0.023 | 0.024 |
| 11.12 | 0.023 | 0.024 | 0.024 | 0.025 | 0.023 | 0.023 |
| 11.38 | 0.020 | 0.023 | 0.024 | 0.025 | 0.022 | 0.023 |
| 11.62 | 0.021 | 0.025 | 0.024 | 0.024 | 0.021 | 0.023 |
| 11.88 | 0.024 | 0.026 | 0.024 | 0.022 | 0.020 | 0.022 |
| 12.12 | 0.025 | 0.026 | 0.023 | 0.021 | 0.020 | 0.020 |
| 12.38 | 0.030 | 0.024 | 0.023 | 0.021 | 0.020 | 0.019 |
| 12.62 | 0.032 | 0.022 | 0.022 | 0.020 | 0.019 | 0.018 |
| 12.88 | 0.028 | 0.020 | 0.020 | 0.020 | 0.018 | 0.018 |
| 13.12 | 0.015 | 0.020 | 0.018 | 0.019 | 0.017 | 0.017 |
| 13.38 | 0.019 | 0.021 | 0.017 | 0.018 | 0.017 | 0.016 |
| 13.62 | 0.020 | 0.020 | 0.016 | 0.017 | 0.017 | 0.015 |
| 13.88 | 0.021 | 0.017 | 0.014 | 0.015 | 0.015 | 0.015 |
| 14.12 | 0.014 | 0.015 | 0.013 | 0.014 | 0.014 | 0.014 |
| 14.38 | 0.017 | 0.013 | 0.012 | 0.013 | 0.013 | 0.012 |
| 14.62 | 0.020 | 0.010 | 0.010 | 0.011 | 0.012 | 0.011 |
| 14.88 | 0.016 | 0.008 | 0.008 | 0.009 | 0.011 | 0.010 |
| 15.12 | 0.006 | 0.007 | 0.007 | 0.008 | 0.009 | 0.009 |
| 15.38 | 0.001 | 0.005 | 0.005 | 0.007 | 0.008 | 0.009 |
| 15.62 | 0.002 | 0.004 | 0.005 | 0.006 | 0.007 | 0.007 |
| 15.88 | 0.001 | 0.004 | 0.004 | 0.005 | 0.006 | 0.006 |
| 16.12 | 0.000 | 0.004 | 0.004 | 0.004 | 0.005 | 0.005 |
| 16.38 | 0.000 | 0.004 | 0.004 | 0.004 | 0.004 | 0.005 |
| 16.62 | 0.001 | 0.003 | 0.003 | 0.003 | 0.004 | 0.004 |
| 16.88 | 0.007 | 0.002 | 0.003 | 0.003 | 0.003 | 0.004 |
| 17.12 | 0.003 | 0.002 | 0.002 | 0.003 | 0.003 | 0.003 |
| 17.38 | 0.000 | 0.001 | 0.002 | 0.002 | 0.003 | 0.003 |
| 17.62 | 0.001 | 0.001 | 0.002 | 0.002 | 0.002 | 0.003 |
| 17.88 | 0.001 | 0.001 | 0.001 | 0.002 | 0.002 | 0.002 |
| 18.12 | 0.000 | 0.001 | 0.001 | 0.002 | 0.002 | 0.002 |
| 18.38 | 0.000 | 0.001 | 0.001 | 0.002 | 0.002 | 0.002 |
| 18.62 | 0.000 | 0.001 | 0.001 | 0.001 | 0.002 | 0.002 |
| 18.88 | 0.000 | 0.001 | 0.001 | 0.001 | 0.002 | 0.002 |
| 19.12 | 0.000 | 0.001 | 0.001 | 0.001 | 0.001 | 0.001 |
| 19.38 | 0.000 | 0.001 | 0.001 | 0.001 | 0.001 | 0.001 |
| 19.62 | 0.000 | 0.001 | 0.001 | 0.001 | 0.001 | 0.001 |
| 19.88 | 0.000 | 0.000 | 0.001 | 0.001 | 0.001 | 0.001 |
| 20.12 | 0.000 | 0.000 | 0.001 | 0.001 | 0.001 | 0.001 |
| 20.38 | 0.000 | 0.000 | 0.001 | 0.001 | 0.001 | 0.001 |

The spectrum of Sn in 1/THz, smoothed by a Gaussian of σ = 0.15 THz, up to 20.4 THz and without the empty rows:

| THz | Harmonic | 300 K | 475 K | 650 K | 800 K | 975 K |
| --- | --- | --- | --- | --- | --- | --- |
| 0.12 | 0.015 | 0.001 | 0.001 | 0.002 | 0.003 | 0.009 |
| 0.38 | 0.001 | 0.004 | 0.005 | 0.008 | 0.012 | 0.030 |
| 0.62 | 0.004 | 0.021 | 0.024 | 0.033 | 0.041 | 0.086 |
| 0.88 | 0.051 | 0.072 | 0.079 | 0.094 | 0.101 | 0.162 |
| 1.12 | 0.131 | 0.126 | 0.153 | 0.163 | 0.177 | 0.233 |
| 1.38 | 0.163 | 0.169 | 0.211 | 0.215 | 0.254 | 0.289 |
| 1.62 | 0.227 | 0.239 | 0.272 | 0.271 | 0.323 | 0.327 |
| 1.88 | 0.300 | 0.315 | 0.334 | 0.324 | 0.356 | 0.334 |
| 2.12 | 0.348 | 0.352 | 0.342 | 0.328 | 0.334 | 0.297 |
| 2.38 | 0.317 | 0.313 | 0.291 | 0.278 | 0.281 | 0.243 |
| 2.62 | 0.220 | 0.235 | 0.235 | 0.228 | 0.228 | 0.198 |
| 2.88 | 0.192 | 0.194 | 0.201 | 0.196 | 0.186 | 0.164 |
| 3.12 | 0.183 | 0.180 | 0.170 | 0.165 | 0.155 | 0.138 |
| 3.38 | 0.184 | 0.164 | 0.141 | 0.137 | 0.133 | 0.118 |
| 3.62 | 0.148 | 0.139 | 0.122 | 0.125 | 0.117 | 0.105 |
| 3.88 | 0.115 | 0.114 | 0.109 | 0.115 | 0.104 | 0.098 |
| 4.12 | 0.098 | 0.104 | 0.101 | 0.106 | 0.098 | 0.094 |
| 4.38 | 0.095 | 0.103 | 0.099 | 0.101 | 0.095 | 0.090 |
| 4.62 | 0.097 | 0.100 | 0.099 | 0.094 | 0.088 | 0.084 |
| 4.88 | 0.091 | 0.096 | 0.098 | 0.090 | 0.078 | 0.074 |
| 5.12 | 0.094 | 0.093 | 0.091 | 0.085 | 0.071 | 0.063 |
| 5.38 | 0.101 | 0.084 | 0.076 | 0.075 | 0.064 | 0.053 |
| 5.62 | 0.072 | 0.070 | 0.060 | 0.061 | 0.055 | 0.046 |
| 5.88 | 0.067 | 0.060 | 0.050 | 0.050 | 0.046 | 0.040 |
| 6.12 | 0.058 | 0.050 | 0.044 | 0.044 | 0.039 | 0.036 |
| 6.38 | 0.053 | 0.041 | 0.038 | 0.037 | 0.033 | 0.034 |
| 6.62 | 0.041 | 0.034 | 0.033 | 0.032 | 0.030 | 0.031 |
| 6.88 | 0.031 | 0.029 | 0.028 | 0.029 | 0.029 | 0.028 |
| 7.12 | 0.027 | 0.025 | 0.026 | 0.027 | 0.026 | 0.025 |
| 7.38 | 0.023 | 0.022 | 0.023 | 0.023 | 0.023 | 0.023 |
| 7.62 | 0.020 | 0.020 | 0.021 | 0.022 | 0.021 | 0.021 |
| 7.88 | 0.017 | 0.020 | 0.019 | 0.021 | 0.020 | 0.020 |
| 8.12 | 0.015 | 0.019 | 0.019 | 0.020 | 0.018 | 0.018 |
| 8.38 | 0.016 | 0.019 | 0.019 | 0.019 | 0.018 | 0.017 |
| 8.62 | 0.018 | 0.020 | 0.019 | 0.019 | 0.017 | 0.017 |
| 8.88 | 0.017 | 0.020 | 0.018 | 0.019 | 0.016 | 0.016 |
| 9.12 | 0.021 | 0.018 | 0.017 | 0.018 | 0.015 | 0.016 |
| 9.38 | 0.024 | 0.016 | 0.016 | 0.017 | 0.015 | 0.015 |
| 9.62 | 0.019 | 0.015 | 0.016 | 0.016 | 0.015 | 0.014 |
| 9.88 | 0.014 | 0.016 | 0.016 | 0.016 | 0.015 | 0.014 |
| 10.12 | 0.014 | 0.016 | 0.016 | 0.016 | 0.015 | 0.014 |
| 10.38 | 0.014 | 0.016 | 0.016 | 0.017 | 0.014 | 0.015 |
| 10.62 | 0.017 | 0.017 | 0.015 | 0.017 | 0.014 | 0.015 |
| 10.88 | 0.021 | 0.017 | 0.015 | 0.016 | 0.014 | 0.014 |
| 11.12 | 0.018 | 0.017 | 0.014 | 0.015 | 0.014 | 0.014 |
| 11.38 | 0.016 | 0.015 | 0.014 | 0.015 | 0.013 | 0.013 |
| 11.62 | 0.014 | 0.014 | 0.013 | 0.014 | 0.012 | 0.014 |
| 11.88 | 0.012 | 0.013 | 0.013 | 0.013 | 0.012 | 0.013 |
| 12.12 | 0.016 | 0.012 | 0.012 | 0.012 | 0.011 | 0.012 |
| 12.38 | 0.012 | 0.012 | 0.011 | 0.012 | 0.011 | 0.012 |
| 12.62 | 0.011 | 0.012 | 0.011 | 0.011 | 0.011 | 0.012 |
| 12.88 | 0.011 | 0.011 | 0.011 | 0.011 | 0.010 | 0.012 |
| 13.12 | 0.008 | 0.011 | 0.010 | 0.011 | 0.010 | 0.012 |
| 13.38 | 0.012 | 0.010 | 0.010 | 0.011 | 0.010 | 0.011 |
| 13.62 | 0.010 | 0.010 | 0.010 | 0.010 | 0.009 | 0.010 |
| 13.88 | 0.010 | 0.009 | 0.010 | 0.010 | 0.009 | 0.010 |
| 14.12 | 0.008 | 0.009 | 0.009 | 0.009 | 0.008 | 0.009 |
| 14.38 | 0.009 | 0.008 | 0.008 | 0.008 | 0.007 | 0.008 |
| 14.62 | 0.009 | 0.007 | 0.007 | 0.006 | 0.006 | 0.007 |
| 14.88 | 0.008 | 0.006 | 0.005 | 0.005 | 0.005 | 0.006 |
| 15.12 | 0.003 | 0.004 | 0.004 | 0.004 | 0.004 | 0.005 |
| 15.38 | 0.002 | 0.003 | 0.003 | 0.003 | 0.003 | 0.004 |
| 15.62 | 0.002 | 0.002 | 0.002 | 0.003 | 0.003 | 0.004 |
| 15.88 | 0.001 | 0.001 | 0.002 | 0.002 | 0.002 | 0.003 |
| 16.12 | 0.000 | 0.001 | 0.002 | 0.002 | 0.002 | 0.002 |
| 16.38 | 0.000 | 0.001 | 0.001 | 0.002 | 0.002 | 0.002 |
| 16.62 | 0.000 | 0.001 | 0.001 | 0.001 | 0.001 | 0.002 |
| 16.88 | 0.000 | 0.001 | 0.001 | 0.001 | 0.001 | 0.001 |
| 17.12 | 0.000 | 0.001 | 0.001 | 0.001 | 0.001 | 0.001 |
| 17.38 | 0.000 | 0.000 | 0.001 | 0.001 | 0.001 | 0.001 |
| 17.62 | 0.000 | 0.000 | 0.001 | 0.001 | 0.001 | 0.001 |
| 17.88 | 0.000 | 0.000 | 0.001 | 0.001 | 0.001 | 0.001 |
| 18.12 | 0.000 | 0.000 | 0.000 | 0.001 | 0.001 | 0.001 |
| 18.38 | 0.000 | 0.000 | 0.000 | 0.001 | 0.001 | 0.001 |
| 18.62 | 0.000 | 0.000 | 0.000 | 0.001 | 0.001 | 0.001 |
| 18.88 | 0.000 | 0.000 | 0.000 | 0.001 | 0.001 | 0.001 |
| 19.12 | 0.000 | 0.000 | 0.000 | 0.000 | 0.000 | 0.001 |
| 19.38 | 0.000 | 0.000 | 0.000 | 0.000 | 0.000 | 0.001 |
| 19.62 | 0.000 | 0.000 | 0.000 | 0.000 | 0.000 | 0.001 |
| 19.88 | 0.000 | 0.000 | 0.000 | 0.000 | 0.000 | 0.001 |

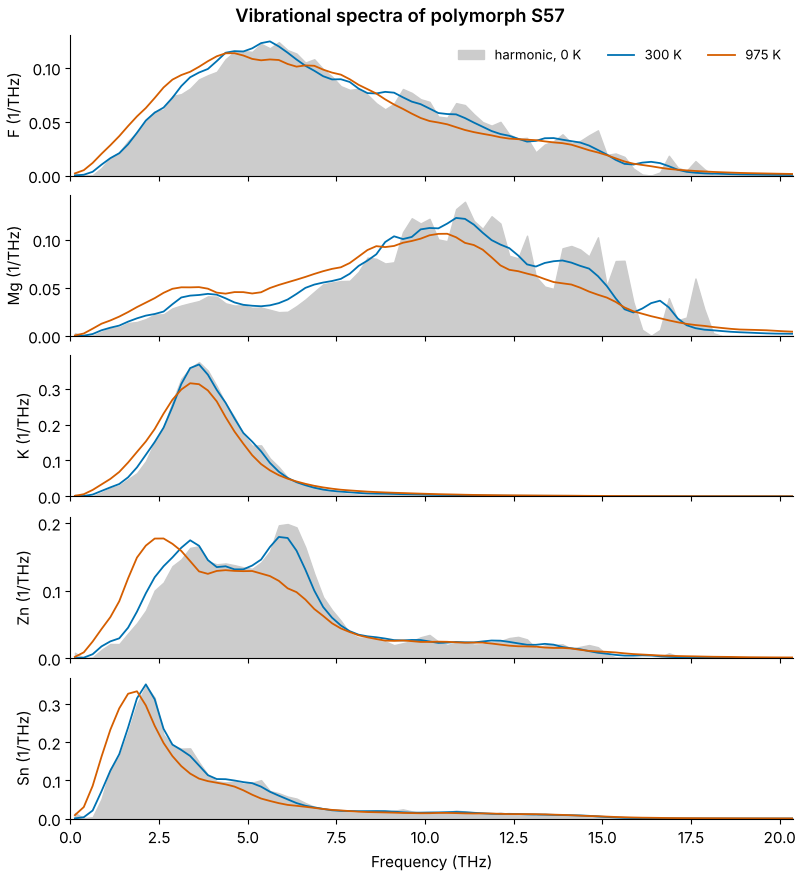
Each element's vibrational spectrum in polymorph S57, from its velocities at 300 and 975 K, over the harmonic spectrum of the same box at 0 K (grey). Each curve has an area of 1.

Each element's mean frequency is the first moment of its spectrum before smoothing, from 0.2 THz to a quarter above the highest harmonic mode. Broad tails count in it, so it can rise while the peaks fall. The table has it in THz, with the error from the scatter between parts of the run, and its change from the harmonic one.

| Element | Harmonic | 300 K | 475 K | 650 K | 800 K | 975 K |
| --- | --- | --- | --- | --- | --- | --- |
| F | 7.50 | 7.41 ± 0.03 (−1.2%) | 7.31 ± 0.01 (−2.6%) | 7.32 ± 0.02 (−2.4%) | 7.16 ± 0.02 (−4.5%) | 7.12 ± 0.01 (−5.1%) |
| Mg | 10.52 | 10.19 ± 0.03 (−3.1%) | 9.91 ± 0.01 (−5.8%) | 9.81 ± 0.02 (−6.7%) | 9.65 ± 0.07 (−8.3%) | 9.47 ± 0.03 (−10.0%) |
| K | 3.98 | 4.00 ± 0.01 (+0.7%) | 3.98 ± 0.01 (+0.0%) | 3.98 ± 0.01 (+0.1%) | 3.94 ± 0.01 (−0.8%) | 3.92 ± 0.01 (−1.4%) |
| Zn | 5.88 | 5.74 ± 0.05 (−2.3%) | 5.62 ± 0.04 (−4.5%) | 5.55 ± 0.03 (−5.6%) | 5.43 ± 0.02 (−7.7%) | 5.30 ± 0.03 (−9.8%) |
| Sn | 4.00 | 3.96 ± 0.05 (−0.9%) | 3.86 ± 0.02 (−3.4%) | 3.89 ± 0.03 (−2.7%) | 3.71 ± 0.01 (−7.3%) | 3.64 ± 0.03 (−8.9%) |

## NMR shieldings of K12Mg4Zn3Sn5F36, polymorph S57

A magnetic field drives currents in the electrons, whose own field at a nucleus is −σB. The shielding tensor σ has principal values σ₁₁ ≤ σ₂₂ ≤ σ₃₃. Their mean is the isotropic shielding, which places a line under fast spinning. The span σ₃₃ − σ₁₁ and the skew, 3(mean − σ₂₂)/span, give the shape of a powder's line at rest. A spectrum shows shifts and not shieldings, δ = σ(reference) − σ, so each reference here is calculated too.

VASP finds the currents by linear response with gauge-including projectors (GIPAW), at a cutoff of 600 eV and with scalar relativity. It has that response neither for hybrids nor with the kinetic-energy density, so the functional is r²SCAN-L, the form of r²SCAN that takes the density's Laplacian in its place, on the structures as r²SCAN+rVV10 relaxed them. Its gaps are too narrow, which tends to stretch the differences between sites. The k-meshes are moved off Γ, which makes them converge faster, and each crystal is run on two. Their difference is the error bar, which leaves out the functional's error, vibrations and spin–orbit coupling. That last omission matters at and beside Sn.

VASP lists each atom's tensor without and with the field of the sample's own magnetisation. The first is used here, and that field is added for a sphere from the valence electrons' susceptibility, since spherical cores add nothing to another nucleus's isotropic shielding. VASP has two approximations to that susceptibility, and this is the one called vGv, whereas its own second column takes pGv. The tensors are then averaged over the crystal's symmetry, of which VASP may use only a part.

Polymorph S57 has the space group P1 and 60 atoms in its cell.

For reference, KSnF3, KMgF3 and KZnF3 are relaxed in the same way and put through the same calculation. They made up the lowest mixture of competing phases at 0 K in the learned potential of the structure search. DFT may favour another mixture, so a sample that split could hold other phases, with other spectra.

### K12Mg4Zn3Sn5F36, polymorph S57

Within 0.02 Å its space group is P1, and its cell of 60 atoms has these vectors in Å, which fix x, y and z: a₁ = (7.0616, 0.0000, 0.0000); a₂ = (3.3255, 10.7183, 0.0000); a₃ = (2.0700, 3.2086, 11.4999). Each atom's number in VASP's tables for this cell (a supercell has its own), its site and its fractional coordinates are:

```
  1 F1    0.56911 0.15887 0.87192
  2 F2    0.19753 0.38626 0.63248
  3 F3    0.63458 0.32104 0.37726
  4 F4    0.30146 0.52649 0.12999
  5 F5    0.70351 0.38244 0.13164
  6 F6    0.15654 0.30728 0.88452
  7 F7    0.60210 0.23334 0.63178
  8 F8    0.23741 0.45469 0.37738
  9 F9    0.21034 0.78964 0.00712
 10 F10   0.27994 0.12844 0.74858
 11 F11   0.72012 0.05087 0.50048
 12 F12   0.38945 0.26855 0.24997
 13 F13   0.96583 0.75336 0.88882
 14 F14   0.35159 0.94271 0.56218
 15 F15   0.14079 0.97684 0.20484
 16 F16   0.10189 0.23067 0.14047
 17 F17   0.47147 0.09488 0.09301
 18 F18   0.92642 0.01671 0.81581
 19 F19   0.00323 0.85306 0.66760
 20 F20   0.03156 0.16414 0.38018
 21 F21   0.01960 0.49190 0.01016
 22 F22   0.65772 0.71570 0.75717
 23 F23   0.09732 0.64750 0.50628
 24 F24   0.80515 0.85874 0.30486
 25 F25   0.75096 0.45485 0.88325
 26 F26   0.34956 0.68715 0.63875
 27 F27   0.83136 0.60112 0.37170
 28 F28   0.56553 0.90681 0.95003
 29 F29   0.91165 0.66877 0.14040
 30 F30   0.33381 0.60273 0.88722
 31 F31   0.78030 0.53141 0.62573
 32 F32   0.47674 0.74385 0.41935
 33 F33   0.83884 0.19698 0.00257
 34 F34   0.46768 0.41964 0.75666
 35 F35   0.93196 0.32687 0.51802
 36 F36   0.54732 0.57377 0.25750
 37 Mg1   0.37315 0.27074 0.75574
 38 Mg2   0.47018 0.42159 0.25150
 39 Mg3   0.12040 0.63497 0.01690
 40 Mg4   0.92739 0.34397 0.00821
 41 K1    0.78086 0.11192 0.25536
 42 K2    0.21266 0.04544 0.98162
 43 K3    0.32613 0.19387 0.50757
 44 K4    0.16133 0.72478 0.25475
 45 K5    0.61801 0.65453 0.99483
 46 K6    0.04849 0.57379 0.75808
 47 K7    0.71983 0.79884 0.52874
 48 K8    0.63197 0.96330 0.72787
 49 K9    0.96966 0.41672 0.25737
 50 K10   0.43605 0.34492 0.00182
 51 K11   0.87932 0.27402 0.75558
 52 K12   0.50317 0.49698 0.51008
 53 Zn1   0.80170 0.20039 0.49800
 54 Zn2   0.56032 0.57132 0.75764
 55 Zn3   0.01471 0.49403 0.50437
 56 Sn1   0.18269 0.85827 0.79904
 57 Sn2   0.74088 0.00108 0.99649
 58 Sn3   0.19380 0.84444 0.50309
 59 Sn4   0.29363 0.08003 0.26174
 60 Sn5   0.64893 0.75726 0.24751
```

| Site | Atoms in the cell | Neighbours (within 1.2 times either atom's nearest, as they are or scaled by covalent radii, with no atom but hydrogen between; a cation among anions lists only those) |
| --- | --- | --- |
| F1 | 1 | 1 Mg at 2.01 Å; 1 Sn at 2.15 Å; 1 F at 2.58 Å; 4 K at 2.82–3.09 Å |
| F2 | 1 | 1 Mg at 1.99 Å; 1 Zn at 2.04 Å; 4 K at 2.79–2.87 Å |
| F3 | 1 | 1 Mg at 1.93 Å; 1 Zn at 1.95 Å; 4 K at 2.77–2.98 Å |
| F4 | 1 | 2 Mg at 1.91–1.92 Å; 4 K at 2.78–2.99 Å |
| F5 | 1 | 2 Mg at 2.03–2.04 Å; 4 K at 2.79–2.93 Å |
| F6 | 1 | 2 Mg at 2.04–2.05 Å; 4 K at 2.75–2.87 Å |
| F7 | 1 | 1 Zn at 2.01 Å; 1 Mg at 2.05 Å; 4 K at 2.81–2.87 Å |
| F8 | 1 | 1 Zn at 2.05 Å; 1 Mg at 2.07 Å; 4 K at 2.77–2.89 Å |
| F9 | 1 | 1 Mg at 1.98 Å; 1 Sn at 2.43 Å; 3 K at 2.80–2.85 Å |
| F10 | 1 | 1 Mg at 1.93 Å; 4 K at 2.65–2.82 Å |
| F11 | 1 | 1 Zn at 1.92 Å; 4 K at 2.66–2.82 Å |
| F12 | 1 | 1 Mg at 1.97 Å; 1 Sn at 2.36 Å; 4 K at 2.80–2.97 Å |
| F13 | 1 | 1 Mg at 1.96 Å; 1 Sn at 2.15 Å; 1 F at 2.57 Å; 2 K at 2.80–2.93 Å |
| F14 | 1 | 1 Sn at 2.11 Å; 2 K at 2.65–2.66 Å; 1 K at 3.15 Å |
| F15 | 1 | 1 Sn at 2.11 Å; 3 K at 2.58–2.67 Å |
| F16 | 1 | 1 Mg at 2.05 Å; 1 Sn at 2.16 Å; 4 K at 2.72–3.10 Å |
| F17 | 1 | 2 Sn at 2.20–2.21 Å; 1 F at 2.58 Å; 2 K at 2.64–2.71 Å |
| F18 | 1 | 2 Sn at 2.16–2.34 Å; 2 K at 2.69–2.78 Å |
| F19 | 1 | 2 Sn at 2.22 Å; 2 F at 2.57–2.64 Å; 3 K at 2.63–3.11 Å |
| F20 | 1 | 1 Zn at 2.00 Å; 1 Sn at 2.29 Å; 3 K at 2.71–2.94 Å |
| F21 | 1 | 2 Mg at 1.96 Å; 4 K at 2.84–2.92 Å |
| F22 | 1 | 1 Zn at 1.94 Å; 4 K at 2.64–2.75 Å |
| F23 | 1 | 1 Zn at 1.98 Å; 1 Sn at 2.49 Å; 4 K at 2.72–2.90 Å |
| F24 | 1 | 1 Sn at 2.12 Å; 3 K at 2.60–2.68 Å |
| F25 | 1 | 1 Mg at 1.99 Å; 1 Zn at 2.07 Å; 4 K at 2.77–2.83 Å |
| F26 | 1 | 1 Zn at 2.10 Å; 1 Sn at 2.18 Å; 2 F at 2.60–2.64 Å; 3 K at 2.77–3.15 Å |
| F27 | 1 | 1 Zn at 2.08 Å; 1 Sn at 2.17 Å; 1 F at 2.62 Å; 4 K at 2.69–3.19 Å |
| F28 | 1 | 1 Sn at 2.08 Å; 3 K at 2.55–2.64 Å |
| F29 | 1 | 1 Mg at 1.95 Å; 1 Sn at 2.23 Å; 3 K at 2.69–3.01 Å |
| F30 | 1 | 1 Mg at 2.02 Å; 1 Zn at 2.07 Å; 3 K at 2.74–2.90 Å |
| F31 | 1 | 2 Zn at 2.05–2.08 Å; 4 K at 2.77–2.90 Å |
| F32 | 1 | 2 Sn at 2.21–2.23 Å; 2 F at 2.60–2.62 Å; 2 K at 2.61–2.64 Å |
| F33 | 1 | 1 Mg at 1.95 Å; 4 K at 2.70–2.91 Å |
| F34 | 1 | 1 Mg at 1.98 Å; 1 Zn at 2.00 Å; 4 K at 2.82–2.95 Å |
| F35 | 1 | 2 Zn at 1.99–2.08 Å; 4 K at 2.74–3.06 Å |
| F36 | 1 | 1 Mg at 1.96 Å; 1 Sn at 2.34 Å; 4 K at 2.75–3.03 Å |
| Mg1 | 1 | 6 F at 1.93–2.05 Å |
| Mg2 | 1 | 6 F at 1.92–2.07 Å |
| Mg3 | 1 | 6 F at 1.91–2.02 Å |
| Mg4 | 1 | 6 F at 1.95–2.05 Å |
| K1 | 1 | 9 F at 2.62–2.98 Å |
| K2 | 1 | 9 F at 2.55–3.10 Å |
| K3 | 1 | 10 F at 2.65–2.97 Å |
| K4 | 1 | 9 F at 2.60–2.99 Å |
| K5 | 1 | 11 F at 2.64–3.03 Å |
| K6 | 1 | 12 F at 2.75–2.95 Å |
| K7 | 1 | 10 F at 2.60–3.19 Å |
| K8 | 1 | 9 F at 2.56–3.15 Å |
| K9 | 1 | 12 F at 2.69–3.00 Å |
| K10 | 1 | 12 F at 2.64–3.03 Å |
| K11 | 1 | 11 F at 2.69–2.88 Å |
| K12 | 1 | 12 F at 2.61–3.06 Å |
| Zn1 | 1 | 5 F at 1.92–2.01 Å |
| Zn2 | 1 | 6 F at 1.94–2.10 Å |
| Zn3 | 1 | 6 F at 1.98–2.08 Å |
| Sn1 | 1 | 4 F at 2.15–2.43 Å |
| Sn2 | 1 | 4 F at 2.08–2.34 Å |
| Sn3 | 1 | 5 F at 2.11–2.49 Å |
| Sn4 | 1 | 5 F at 2.11–2.36 Å |
| Sn5 | 1 | 5 F at 2.12–2.34 Å |

The main mesh makes the crystal repeat after at least 12.1 Å, with 4 k-points. On it r²SCAN-L's least direct gap is 4.03 eV. VASP's susceptibility, in 10⁻⁶ cm³ per mole of cells, and its tensors, in ppm, are:

```
Approximate magnetic susceptibility, vGv (10^-6 cm^3/mole)
     1       -485.085840         -1.924371         -0.577688
     2         -1.510533       -484.888073          2.403380
     3         -0.897945          2.605835       -490.673349

CSA tensor (J. Mason, Solid State Nucl. Magn. Reson. 2, 285 (1993))
  for chemical shielding  (including the isotropic core contribution)
  BDIR labels direction of applied magnetic field (i.e. B0)
  For BDIR==1, B0 along x-axis, etc.
  Induced field listed along cartesian directions for each BDIR
 ------------------------------------------------------------------------------------------
                 EXCLUDING G=0 CONTRIBUTION              INCLUDING G=0 CONTRIBUTION
 ------------------------------------------------------------------------------------------
  ion  BDIR            X           Y           Z                X           Y           Z
          (   iso_shield        span        skew ) (   iso_shield        span        skew )
 ------------------------------------------------------------------------------------------
    1     1     261.8488    -32.4069     28.8376         270.0797    -32.3858     28.8467
          2     -35.2033    269.8614    -37.8701         -35.1872    278.0589    -37.8967
          3      32.6024    -38.1305    288.1630          32.6172    -38.1616    296.4547
          (     273.2911    111.6381      0.7580 ) (     281.5311    111.6738      0.7582 )
    2     1     332.6375     -5.1400     10.3515         340.8685     -5.1189     10.3606
          2      -2.7523    334.5387     -8.6683          -2.7361    342.7362     -8.6948
          3       9.1452     -9.8846    337.3822           9.1600     -9.9156    345.6738
          (     334.8528     27.0571      0.5630 ) (     343.0928     27.1078      0.5634 )
    3     1     341.1766     -7.0599      8.3925         349.4075     -7.0389      8.4016
          2      -7.0542    342.7228     -5.8640          -7.0380    350.9203     -5.8906
          3       9.9046     -7.1753    346.1339           9.9194     -7.2063    354.4255
          (     343.3444     25.1755      0.6739 ) (     351.5844     25.1933      0.6776 )
    4     1     344.1313     -5.3306      7.7381         352.3622     -5.3095      7.7473
          2      -5.1019    349.6359     -2.1268          -5.0857    357.8334     -2.1534
          3       7.1168     -2.1233    351.9939           7.1316     -2.1543    360.2855
          (     348.5870     20.3125      0.0262 ) (     356.8271     20.3390      0.0323 )
    5     1     351.2535     -0.3228     -1.5976         359.4845     -0.3018     -1.5885
          2      -0.6650    345.7236      2.4832          -0.6488    353.9212      2.4567
          3      -1.2596      3.1376    349.2049          -1.2448      3.1066    357.4965
          (     348.7274      8.3763     -0.2801 ) (     356.9674      8.3522     -0.2867 )
    6     1     344.6080     -1.5496     -1.7771         352.8390     -1.5285     -1.7680
          2      -0.5052    347.7798     -0.0835          -0.4890    355.9774     -0.1100
          3      -1.7325     -0.8697    344.7861          -1.7177     -0.9008    353.0777
          (     345.7247      5.3729     -0.3651 ) (     353.9647      5.2977     -0.3849 )
    7     1     339.1698      4.3415    -13.9283         347.4008      4.3625    -13.9192
          2       5.6401    341.0230     12.9494           5.6563    349.2205     12.9229
          3     -12.8706     13.3437    332.6980         -12.8558     13.3126    340.9896
          (     337.6303     37.6784     -0.5921 ) (     345.8703     37.6118     -0.5928 )
    8     1     336.1803     -3.7403     -9.7868         344.4113     -3.7193     -9.7776
          2      -4.6840    329.9143      5.6777          -4.6678    338.1118      5.6511
          3      -8.9808      7.9248    337.6936          -8.9660      7.8937    345.9852
          (     334.5961     23.8346      0.7558 ) (     342.8361     23.7981      0.7571 )
    9     1     231.7336      9.7613     12.2695         239.9646      9.7824     12.2786
          2       6.6541    241.1219     -5.6775           6.6703    249.3195     -5.7040
          3       6.9428     -1.2469    329.9138           6.9576     -1.2779    338.2054
          (     267.5898    104.9243      0.6217 ) (     275.8298    105.0163      0.6217 )
   10     1     302.0120     -0.7749     -2.2523         310.2429     -0.7539     -2.2432
          2      -2.8244    312.7142     -4.2248          -2.8083    320.9118     -4.2514
          3      -2.9828     -4.7860    310.3050          -2.9680     -4.8170    318.5966
          (     308.3437     15.7359     -0.0138 ) (     316.5838     15.7497     -0.0084 )
   11     1     312.0945      8.4651     -5.5958         320.3254      8.4861     -5.5867
          2       9.8161    319.1650     12.4340           9.8323    327.3625     12.4075
          3     -11.8200     12.2035    327.0825         -11.8052     12.1725    335.3741
          (     319.4473     37.6603     -0.3288 ) (     327.6874     37.6526     -0.3294 )
   12     1     260.9588     43.8300     -4.8926         269.1898     43.8510     -4.8835
          2      40.6900    321.0057    -18.4416          40.7062    329.2032    -18.4682
          3      -6.3046    -14.2624    238.1864          -6.2898    -14.2934    246.4780
          (     273.3837    111.3431      0.8887 ) (     281.6237    111.3246      0.8886 )
   13     1     286.0584     23.6980    -44.2547         294.2894     23.7190    -44.2456
          2      29.2414    231.6164     -4.6238          29.2576    239.8139     -4.6504
          3     -43.0304    -14.2687    237.8577         -43.0156    -14.2997    246.1493
          (     251.8442    110.3254      0.7292 ) (     260.0842    110.2957      0.7307 )
   14     1     230.9704     11.3242     28.9693         239.2013     11.3453     28.9785
          2      11.4518    233.6597     24.2228          11.4680    241.8572     24.1963
          3      32.1397     25.8948    189.0769          32.1545     25.8638    197.3685
          (     217.9023     96.0808     -0.1040 ) (     226.1424     96.0318     -0.1027 )
   15     1     243.5790     39.5489     40.3500         251.8100     39.5699     40.3591
          2      40.9857    228.4228     33.6419          41.0019    236.6203     33.6153
          3      46.8355     29.5034    194.1375          46.8503     29.4724    202.4292
          (     222.0464    136.0348      0.5884 ) (     230.2865    135.9928      0.5895 )
   16     1     262.8055    -33.3306     37.1706         271.0364    -33.3095     37.1797
          2     -33.5034    271.8097    -36.0743         -33.4872    280.0072    -36.1009
          3      38.9201    -38.5070    284.5037          38.9349    -38.5380    292.7953
          (     273.0396    114.4607      0.8551 ) (     281.2797    114.4794      0.8557 )
   17     1     176.7542    -51.0011    -47.2428         184.9852    -50.9800    -47.2337
          2     -52.4473    174.8182     27.6844         -52.4311    183.0157     27.6579
          3     -53.7053     24.7199    247.2559         -53.6905     24.6888    255.5476
          (     199.6095    172.3935      0.2720 ) (     207.8495    172.3879      0.2717 )
   18     1     181.6187    -61.5012    -37.1660         189.8496    -61.4802    -37.1569
          2     -63.2835    204.6964     11.9913         -63.2674    212.8939     11.9648
          3     -31.6771     21.1654    211.4111         -31.6622     21.1344    219.7027
          (     199.2420    149.4797      0.0757 ) (     207.4821    149.4361      0.0747 )
   19     1     157.5570     -0.6273     21.2585         165.7880     -0.6062     21.2676
          2       2.0136    162.6013     19.3541           2.0298    170.7989     19.3276
          3      24.7054     23.2114    229.8527          24.7202     23.1803    238.1443
          (     183.3370     93.9077      0.7434 ) (     191.5771     93.9360      0.7445 )
   20     1     264.0254    -19.5879    -35.7038         272.2564    -19.5668    -35.6947
          2     -30.3231    267.1275     33.6850         -30.3069    275.3250     33.6585
          3     -36.1300     35.3499    255.2429         -36.1152     35.3189    263.5346
          (     262.1320    105.8213      0.6060 ) (     270.3720    105.7350      0.6067 )
   21     1     351.6222      5.8332     -0.7063         359.8532      5.8543     -0.6972
          2       5.3477    354.7662     -0.3357           5.3639    362.9637     -0.3622
          3      -0.1476      0.1560    346.6345          -0.1328      0.1250    354.9261
          (     351.0076     12.4800      0.8474 ) (     359.2477     12.4104      0.8635 )
   22     1     294.2404      1.3505     -5.1373         302.4714      1.3715     -5.1282
          2       3.3883    305.4109     -2.7248           3.4045    313.6084     -2.7514
          3      -3.6719     -2.7933    295.6818          -3.6571     -2.8243    303.9734
          (     298.4444     16.6299      0.1330 ) (     306.6844     16.5961      0.1373 )
   23     1     268.3556     37.3753     -4.7165         276.5866     37.3964     -4.7074
          2      31.3441    321.6494     -5.2174          31.3602    329.8469     -5.2439
          3      -0.8439     -2.5110    244.5030          -0.8291     -2.5420    252.7946
          (     278.1693     94.5349      0.8429 ) (     286.4093     94.4622      0.8447 )
   24     1     244.6684     46.0833     43.2785         252.8993     46.1043     43.2876
          2      50.0096    219.9771     31.5215          50.0258    228.1747     31.4950
          3      49.4801     29.8862    198.3701          49.4949     29.8552    206.6617
          (     221.0052    139.9713      0.7985 ) (     229.2452    139.9445      0.7993 )
   25     1     329.0997     -2.7071      8.7626         337.3306     -2.6860      8.7718
          2      -1.1353    333.3831     -7.9877          -1.1191    341.5806     -8.0142
          3       9.0105     -9.2571    330.6596           9.0253     -9.2881    338.9512
          (     331.0475     25.2772      0.1925 ) (     339.2875     25.3178      0.1935 )
   26     1     223.8694    -35.4735     32.8180         232.1004    -35.4525     32.8272
          2     -35.4835    232.4938    -27.5504         -35.4673    240.6913    -27.5769
          3      35.3612    -27.9026    267.9775          35.3760    -27.9336    276.2691
          (     241.4469    118.1468      0.4603 ) (     249.6869    118.1816      0.4610 )
   27     1     251.7821    -38.9846     37.1233         260.0131    -38.9636     37.1325
          2     -39.7592    262.8544    -38.3209         -39.7431    271.0520    -38.3474
          3      38.4438    -40.7333    284.6708          38.4586    -40.7643    292.9624
          (     266.4358    128.5324      0.7080 ) (     274.6758    128.5607      0.7084 )
   28     1     252.1988     39.5754     33.3442         260.4298     39.5964     33.3533
          2      39.3878    200.2297     21.0002          39.4040    208.4272     20.9737
          3      30.5165     18.2339    189.5699          30.5313     18.2029    197.8615
          (     213.9995    113.3046      0.9051 ) (     222.2395    113.2563      0.9070 )
   29     1     269.2592    -41.9215    -31.2930         277.4902    -41.9004    -31.2839
          2     -46.5825    266.8088     28.3347         -46.5663    275.0063     28.3081
          3     -30.2426     25.4340    250.6895         -30.2278     25.4030    258.9811
          (     262.2525    109.4065      0.8596 ) (     270.4925    109.3643      0.8585 )
   30     1     276.6190    -10.5674     -9.0061         284.8500    -10.5464     -8.9970
          2      -9.7322    314.1767    -16.3405          -9.7160    322.3742    -16.3671
          3     -10.7259    -16.9827    284.5738         -10.7111    -17.0137    292.8654
          (     291.7898     58.8586      0.1114 ) (     300.0298     58.8296      0.1117 )
   31     1     326.3796     -4.7202    -17.5883         334.6105     -4.6992    -17.5792
          2      -4.9154    322.7769     11.3784          -4.8993    330.9744     11.3518
          3     -18.1636     11.2129    324.8260         -18.1488     11.1818    333.1176
          (     324.6608     42.5817      0.3667 ) (     332.9008     42.5205      0.3683 )
   32     1     172.2301    -55.3432    -35.2578         180.4610    -55.3222    -35.2487
          2     -48.8866    171.0523     25.7519         -48.8704    179.2498     25.7253
          3     -47.7856     23.9040    234.9202         -47.7708     23.8729    243.2118
          (     192.7342    158.9920      0.1848 ) (     200.9742    158.9829      0.1843 )
   33     1     262.0954     35.1446     -0.3855         270.3264     35.1656     -0.3764
          2      29.9092    320.6013      0.1726          29.9254    328.7988      0.1461
          3       0.3979      1.6769    257.8934           0.4127      1.6458    266.1850
          (     280.1967     87.5150      0.7644 ) (     288.4367     87.5183      0.7627 )
   34     1     342.4695     11.8298      0.2996         350.7005     11.8508      0.3088
          2      11.1574    352.7426     -1.0888          11.1735    360.9401     -1.1153
          3       0.2338     -0.7490    340.1194           0.2487     -0.7800    348.4111
          (     345.1105     25.2987      0.5822 ) (     353.3506     25.3258      0.5749 )
   35     1     335.8906     13.3655    -17.3881         344.1216     13.3866    -17.3790
          2      14.6680    346.6319     16.1873          14.6842    354.8294     16.1607
          3     -18.7016     14.0558    329.5550         -18.6868     14.0247    337.8466
          (     337.3592     52.4464     -0.7748 ) (     345.5992     52.3878     -0.7756 )
   36     1     257.9990     47.4812     -6.3598         266.2300     47.5023     -6.3507
          2      42.8917    320.6908    -15.6187          42.9079    328.8883    -15.6452
          3      -6.7389    -11.9317    234.0319          -6.7240    -11.9628    242.3235
          (     270.9072    114.5753      0.9537 ) (     279.1473    114.5332      0.9545 )
   37     1     567.1819      7.5601      2.6097         575.4129      7.5812      2.6188
          2       7.9247    570.6121     -0.7677           7.9409    578.8096     -0.7942
          3       2.4049     -0.8310    560.7087           2.4197     -0.8620    569.0004
          (     566.1676     18.5306      0.4698 ) (     574.4076     18.5357      0.4648 )
   38     1     563.3830      2.5116      7.1998         571.6140      2.5326      7.2089
          2       2.4389    563.7658     -3.0111           2.4551    571.9633     -3.0376
          3       6.8994     -3.3428    563.7441           6.9142     -3.3738    572.0357
          (     563.6310     15.9239     -0.3488 ) (     571.8710     15.9846     -0.3451 )
   39     1     556.7415      1.4384      2.6747         564.9724      1.4594      2.6838
          2       1.3042    557.1620     -5.2184           1.3204    565.3595     -5.2449
          3       3.1952     -5.4643    561.0651           3.2100     -5.4953    569.3567
          (     558.3229     13.3647      0.0603 ) (     566.5629     13.4597      0.0604 )
   40     1     568.0244      6.6781      0.2209         576.2553      6.6992      0.2300
          2       6.8615    570.8946      1.0408           6.8777    579.0922      1.0142
          3      -0.0099      1.1306    563.7013           0.0049      1.0996    571.9929
          (     567.5401     14.1702      0.7705 ) (     575.7801     14.1649      0.7664 )
   41     1    1207.9402     -6.0102      0.1864        1216.1712     -5.9892      0.1955
          2      -8.5148   1204.9116      1.8089          -8.4986   1213.1091      1.7824
          3       2.4413      5.7417   1194.3794           2.4561      5.7106   1202.6710
          (    1202.4104     21.7299      0.1847 ) (    1210.6504     21.6344      0.1863 )
   42     1    1181.8066     -7.4876     -1.0739        1190.0376     -7.4665     -1.0648
          2      -7.1115   1172.5479      4.1295          -7.0953   1180.7454      4.1030
          3      -2.4640      4.8405   1180.0885          -2.4492      4.8095   1188.3802
          (    1178.1477     20.0262     -0.1249 ) (    1186.3877     19.9940     -0.1319 )
   43     1    1202.3337     -3.2804      3.6674        1210.5647     -3.2594      3.6765
          2      -4.7428   1207.6849     -0.6834          -4.7266   1215.8824     -0.7100
          3       3.6877     -1.5135   1201.2728           3.7025     -1.5445   1209.5644
          (    1203.7638     12.9783      0.1938 ) (    1212.0038     12.9365      0.1935 )
   44     1    1212.3151     -7.1840      0.7256        1220.5461     -7.1629      0.7347
          2     -12.1936   1203.5958      3.5361         -12.1774   1211.7934      3.5096
          3       2.3471      7.5815   1187.3831           2.3619      7.5505   1195.6747
          (    1201.0980     33.8141      0.1197 ) (    1209.3380     33.7201      0.1215 )
   45     1    1206.4145     -0.8110      4.8438        1214.6455     -0.7899      4.8530
          2      -2.4649   1213.4504      1.6987          -2.4487   1221.6479      1.6721
          3       4.4076      1.6897   1209.9977           4.4224      1.6586   1218.2893
          (    1209.9542     11.4157     -0.7882 ) (    1218.1942     11.3634     -0.8000 )
   46     1    1207.7495      2.9511     -2.8335        1215.9805      2.9721     -2.8244
          2       3.2983   1204.3171      0.4999           3.3145   1212.5146      0.4733
          3      -2.7834      0.7527   1204.1831          -2.7686      0.7216   1212.4747
          (    1205.4166      9.3604      0.1758 ) (    1213.6566      9.3520      0.1828 )
   47     1    1186.2688     -4.1668     -0.6561        1194.4998     -4.1458     -0.6470
          2      -1.7958   1173.8371      5.4731          -1.7796   1182.0346      5.4466
          3      -2.8218      3.4905   1189.4348          -2.8070      3.4595   1197.7264
          (    1183.1802     19.5727     -0.3628 ) (    1191.4203     19.5971     -0.3643 )
   48     1    1183.0412     -6.4380     -6.6864        1191.2722     -6.4169     -6.6773
          2      -4.4822   1183.8705      2.7251          -4.4660   1192.0681      2.6985
          3      -7.7867      2.9518   1189.7889          -7.7719      2.9208   1198.0805
          (    1185.5669     19.9842      0.3439 ) (    1193.8069     19.9666      0.3421 )
   49     1    1190.9765      3.2579      0.9891        1199.2075      3.2789      0.9982
          2       2.1696   1209.3163     -0.9548           2.1858   1217.5139     -0.9813
          3       1.5671     -1.4501   1193.4364           1.5819     -1.4811   1201.7280
          (    1197.9097     19.7947      0.5956 ) (    1206.1498     19.7795      0.5883 )
   50     1    1191.9433      1.5375     -0.1008        1200.1742      1.5585     -0.0917
          2       1.5965   1207.7241     -4.3156           1.6126   1215.9217     -4.3422
          3      -0.2352     -4.0967   1197.6967          -0.2204     -4.1278   1205.9883
          (    1199.1214     17.6123      0.4979 ) (    1207.3614     17.6166      0.4934 )
   51     1    1195.8276      0.4526     -1.0923        1204.0586      0.4736     -1.0832
          2       1.0291   1204.7189     -4.2023           1.0452   1212.9164     -4.2289
          3      -1.3758     -3.5329   1204.7681          -1.3610     -3.5639   1213.0597
          (    1201.7715     13.1081      0.1999 ) (    1210.0116     13.1492      0.2058 )
   52     1    1195.6341      4.5949     -0.7933        1203.8651      4.6160     -0.7842
          2       4.4954   1208.9995     -3.4357           4.5116   1217.1971     -3.4623
          3      -1.0006     -3.3149   1198.2979          -0.9858     -3.3459   1206.5895
          (    1200.9772     17.1037      0.6329 ) (    1209.2172     17.1166      0.6260 )
   53     1    1770.2186     53.3174      5.1998        1778.4496     53.3385      5.2089
          2      53.6613   1795.7080     -6.9095          53.6774   1803.9055     -6.9361
          3       4.5721     -9.1231   1738.0238           4.5870     -9.1541   1746.3154
          (    1767.9834    115.2157      0.6492 ) (    1776.2235    115.2463      0.6477 )
   54     1    1844.6619     59.6777     -4.9544        1852.8928     59.6988     -4.9453
          2      58.2120   1863.8512      3.1265          58.2282   1872.0488      3.1000
          3      -4.0719      2.6058   1794.3006          -4.0570      2.5748   1802.5922
          (    1834.2712    124.8619      0.8303 ) (    1842.5113    124.8183      0.8312 )
   55     1    1851.7479     13.7966     -7.0871        1859.9789     13.8177     -7.0780
          2      12.8861   1858.4982      3.2922          12.9023   1866.6957      3.2656
          3      -7.4177      4.9271   1847.1097          -7.4029      4.8960   1855.4013
          (    1852.4519     33.4735     -0.0409 ) (    1860.6920     33.4478     -0.0402 )
   56     1    3999.2172    -33.2698    -86.5191        4007.4481    -33.2487    -86.5100
          2     -30.1376   3621.6447     -3.0112         -30.1215   3629.8422     -3.0378
          3     -84.3416     16.0020   3617.4557         -84.3268     15.9709   3625.7473
          (    3746.1059    420.8845      0.9058 ) (    3754.3459    420.8160      0.9063 )
   57     1    3860.5728      2.6926    235.3889        3868.8038      2.7136    235.3980
          2      -1.8385   3516.3376    -17.4560          -1.8224   3524.5352    -17.4825
          3     217.4706    -24.0540   3625.6037         217.4854    -24.0851   3633.8953
          (    3667.5047    519.1583      0.8243 ) (    3675.7447    519.1910      0.8243 )
   58     1    3728.7549     37.6860    234.2438        3736.9858     37.7070    234.2529
          2      25.8394   3502.5021    -11.6054          25.8555   3510.6996    -11.6320
          3     210.6982     -2.2395   3707.2889         210.7130     -2.2705   3715.5805
          (    3646.1820    470.0858      0.7695 ) (    3654.4220    470.1638      0.7692 )
   59     1    3747.5871     -8.6318    197.0102        3755.8180     -8.6108    197.0193
          2      -0.4587   3515.0073    -15.2325          -0.4425   3523.2049    -15.2591
          3     230.5018    -29.8560   3684.0560         230.5166    -29.8871   3692.3476
          (    3648.8835    441.5951      0.8565 ) (    3657.1235    441.6546      0.8563 )
   60     1    3739.6919    -24.0243    194.3235        3747.9229    -24.0032    194.3326
          2      -9.4197   3539.1172    -33.8350          -9.4035   3547.3147    -33.8616
          3     218.9833    -54.6399   3658.1306         218.9981    -54.6709   3666.4222
          (    3645.6466    435.5608      0.6974 ) (    3653.8866    435.6035      0.6974 )
```

The susceptibility's mean is -486.9. For a cell of 870.4 Å³ that is -0.929×10⁻⁶ by volume, so the sample's own field adds −(8π/3) × (-0.929) = 7.78 ppm. Atom 1's tensor without that term has the diagonal 261.85, 269.86, 288.16, whose mean is 273.29. With the term, and averaged over like atoms, F1 has 281.07 ppm. Like atoms differ by at most 0.00 ppm before they are averaged.

| Site | σ₁₁ | σ₂₂ | σ₃₃ | Isotropic |
| --- | --- | --- | --- | --- |
| F1 | 239.4 | 252.8 | 351.0 | 281.1 |
| F2 | 331.6 | 337.5 | 358.7 | 342.6 |
| F3 | 341.4 | 345.4 | 366.6 | 351.1 |
| F4 | 346.3 | 356.1 | 366.7 | 356.4 |
| F5 | 352.0 | 357.3 | 360.3 | 356.5 |
| F6 | 350.5 | 354.2 | 355.8 | 353.5 |
| F7 | 322.9 | 352.8 | 360.5 | 345.4 |
| F8 | 333.5 | 336.4 | 357.3 | 342.4 |
| F9 | 233.7 | 253.6 | 338.8 | 275.4 |
| F10 | 308.2 | 316.2 | 324.0 | 316.1 |
| F11 | 306.3 | 331.4 | 344.0 | 327.2 |
| F12 | 242.0 | 248.2 | 353.3 | 281.2 |
| F13 | 217.9 | 232.8 | 328.2 | 259.6 |
| F14 | 176.0 | 229.0 | 272.1 | 225.7 |
| F15 | 175.2 | 203.1 | 311.2 | 229.8 |
| F16 | 239.9 | 248.2 | 354.4 | 280.8 |
| F17 | 129.0 | 191.8 | 301.4 | 207.4 |
| F18 | 134.2 | 203.3 | 283.6 | 207.0 |
| F19 | 155.8 | 167.8 | 249.7 | 191.1 |
| F20 | 227.7 | 248.5 | 333.5 | 269.9 |
| F21 | 354.4 | 355.2 | 366.8 | 358.8 |
| F22 | 298.3 | 305.5 | 314.9 | 306.2 |
| F23 | 252.0 | 259.3 | 346.5 | 286.0 |
| F24 | 177.5 | 191.5 | 317.4 | 228.8 |
| F25 | 327.0 | 337.2 | 352.3 | 338.8 |
| F26 | 199.2 | 231.1 | 317.4 | 249.2 |
| F27 | 225.1 | 243.9 | 353.7 | 274.2 |
| F28 | 182.3 | 187.5 | 295.5 | 221.8 |
| F29 | 231.0 | 238.8 | 340.3 | 270.0 |
| F30 | 271.2 | 297.4 | 330.1 | 299.6 |
| F31 | 313.8 | 327.2 | 356.3 | 332.4 |
| F32 | 125.9 | 190.8 | 284.9 | 200.5 |
| F33 | 255.3 | 265.7 | 342.9 | 288.0 |
| F34 | 342.6 | 348.0 | 368.0 | 352.9 |
| F35 | 312.2 | 358.7 | 364.6 | 345.1 |
| F36 | 239.6 | 242.2 | 354.2 | 278.7 |
| Mg1 | 566.1 | 571.1 | 584.7 | 573.9 |
| Mg2 | 562.5 | 573.3 | 578.5 | 571.4 |
| Mg3 | 559.5 | 565.8 | 573.0 | 566.1 |
| Mg4 | 570.0 | 571.7 | 584.2 | 575.3 |
| K1 | 1200.1 | 1208.8 | 1221.7 | 1210.2 |
| K2 | 1175.5 | 1186.8 | 1195.5 | 1185.9 |
| K3 | 1205.5 | 1210.7 | 1218.4 | 1211.5 |
| K4 | 1192.7 | 1207.5 | 1226.4 | 1208.9 |
| K5 | 1210.5 | 1220.8 | 1221.9 | 1217.7 |
| K6 | 1208.8 | 1212.6 | 1218.2 | 1213.2 |
| K7 | 1180.0 | 1193.3 | 1199.6 | 1191.0 |
| K8 | 1184.5 | 1191.1 | 1204.5 | 1193.3 |
| K9 | 1197.7 | 1201.8 | 1217.5 | 1205.7 |
| K10 | 1199.5 | 1204.0 | 1217.2 | 1206.9 |
| K11 | 1203.4 | 1208.6 | 1216.6 | 1209.6 |
| K12 | 1202.0 | 1205.2 | 1219.1 | 1208.8 |
| Zn1 | 1730.6 | 1750.9 | 1845.8 | 1775.8 |
| Zn2 | 1796.9 | 1807.5 | 1921.8 | 1842.1 |
| Zn3 | 1843.3 | 1860.7 | 1876.7 | 1860.2 |
| Sn1 | 3607.0 | 3626.8 | 4027.8 | 3753.9 |
| Sn2 | 3487.0 | 3532.7 | 4006.2 | 3675.3 |
| Sn3 | 3479.1 | 3533.4 | 3949.3 | 3654.0 |
| Sn4 | 3498.9 | 3530.6 | 3940.5 | 3656.7 |
| Sn5 | 3486.2 | 3552.2 | 3921.9 | 3653.4 |

The coarser mesh makes the crystal repeat after at least 11.2 Å, with 2 k-points. On it r²SCAN-L's least direct gap is 4.01 eV. VASP's susceptibility, in 10⁻⁶ cm³ per mole of cells, and its tensors, in ppm, are:

```
Approximate magnetic susceptibility, vGv (10^-6 cm^3/mole)
     1       -489.988429         -1.052232         -3.203711
     2         -0.944843       -485.797310          1.958816
     3         -3.137592          1.587236       -487.284799

CSA tensor (J. Mason, Solid State Nucl. Magn. Reson. 2, 285 (1993))
  for chemical shielding  (including the isotropic core contribution)
  BDIR labels direction of applied magnetic field (i.e. B0)
  For BDIR==1, B0 along x-axis, etc.
  Induced field listed along cartesian directions for each BDIR
 ------------------------------------------------------------------------------------------
                 EXCLUDING G=0 CONTRIBUTION              INCLUDING G=0 CONTRIBUTION
 ------------------------------------------------------------------------------------------
  ion  BDIR            X           Y           Z                X           Y           Z
          (   iso_shield        span        skew ) (   iso_shield        span        skew )
 ------------------------------------------------------------------------------------------
    1     1     256.8604    -34.4925     27.9173         265.1894    -34.4747     27.9618
          2     -36.6577    268.4984    -38.3740         -36.6526    276.7151    -38.3947
          3      31.3979    -39.9517    287.2563          31.4574    -39.9602    295.4836
          (     270.8717    116.0464      0.6984 ) (     279.1294    116.0399      0.7000 )
    2     1     328.3954     -3.1122     13.1230         336.7244     -3.0944     13.1674
          2      -1.4979    333.8636     -8.9298          -1.4928    342.0803     -8.9505
          3      10.5720    -12.5080    335.1003          10.6314    -12.5166    343.3277
          (     332.4531     32.6166      0.2878 ) (     340.7108     32.6876      0.2854 )
    3     1     342.8790     -9.9168      5.4934         351.2081     -9.8990      5.5379
          2      -7.6505    343.0560     -5.0133          -7.6454    351.2728     -5.0341
          3       6.1705     -6.5736    352.8874           6.2300     -6.5821    361.1147
          (     346.2741     26.3762      0.2496 ) (     354.5318     26.3817      0.2563 )
    4     1     346.2382     -7.9392      5.1010         354.5672     -7.9214      5.1455
          2      -6.0567    349.3775     -1.6262          -6.0516    357.5943     -1.6470
          3       4.4855     -0.3307    356.9562           4.5449     -0.3392    365.1836
          (     350.8573     20.1539     -0.2254 ) (     359.1150     20.1596     -0.2162 )
    5     1     347.0935     -2.7718     -0.0545         355.4226     -2.7540     -0.0100
          2       0.6991    345.7529      1.3073           0.7042    353.9696      1.2866
          3       0.8285      0.3394    353.1344           0.8879      0.3309    361.3618
          (     348.6603      8.1510      0.3693 ) (     356.9180      8.1329      0.3562 )
    6     1     342.0389     -0.4865     -2.8752         350.3680     -0.4687     -2.8307
          2       0.0783    346.3385     -0.0929           0.0834    354.5552     -0.1137
          3      -2.6463     -1.1052    343.5297          -2.5869     -1.1138    351.7570
          (     343.9690      6.6396     -0.6936 ) (     352.2267      6.5275     -0.6812 )
    7     1     337.6014      3.7182    -13.5133         345.9304      3.7360    -13.4688
          2       5.1976    339.7292     12.3140           5.2027    347.9459     12.2933
          3     -12.8979     12.9570    332.9479         -12.8384     12.9485    341.1753
          (     336.7595     36.6315     -0.5221 ) (     345.0172     36.5323     -0.5255 )
    8     1     328.4566     -5.7785    -10.7547         336.7856     -5.7607    -10.7102
          2      -2.2960    330.3482      4.9930          -2.2909    338.5649      4.9723
          3      -8.0691      5.4974    340.7244          -8.0097      5.4888    348.9518
          (     333.1764     25.0717      0.6002 ) (     341.4341     24.9212      0.6073 )
    9     1     228.6424     10.7390     13.4050         236.9714     10.7568     13.4495
          2       8.0779    240.9649     -6.3628           8.0830    249.1816     -6.3835
          3       6.9478     -1.7840    329.1552           7.0072     -1.7925    337.3826
          (     266.2541    107.8396      0.5626 ) (     274.5119    107.7956      0.5630 )
   10     1     295.7500      0.2576     -1.6447         304.0791      0.2754     -1.6002
          2      -0.3126    312.2399     -3.7061          -0.3075    320.4567     -3.7268
          3      -1.4681     -5.2712    308.5315          -1.4087     -5.2797    316.7588
          (     305.5071     19.7365     -0.0293 ) (     313.7649     19.6274     -0.0206 )
   11     1     310.2888      7.0874     -6.0331         318.6178      7.1052     -5.9887
          2      11.5371    319.3882     11.7952          11.5422    327.6049     11.7744
          3     -11.9504     12.3036    328.3073         -11.8910     12.2950    336.5347
          (     319.3281     39.1016     -0.3029 ) (     327.5858     38.9978     -0.3043 )
   12     1     279.1948     38.2998      3.5182         287.5238     38.3176      3.5627
          2      34.7863    323.0295    -23.1163          34.7914    331.2462    -23.1371
          3      -1.4839    -15.5881    249.5217          -1.4244    -15.5966    257.7491
          (     283.9153    105.7171      0.5527 ) (     292.1730    105.7694      0.5503 )
   13     1     281.2148     23.2814    -49.2764         289.5439     23.2992    -49.2320
          2      29.3116    230.6445     -4.8918          29.3167    238.8612     -4.9126
          3     -45.9728    -14.6537    233.6526         -45.9134    -14.6622    241.8799
          (     248.5040    116.4879      0.6430 ) (     256.7617    116.4434      0.6447 )
   14     1     231.7548     10.8032     29.5866         240.0839     10.8210     29.6311
          2      12.5738    232.2121     23.9615          12.5789    240.4289     23.9407
          3      34.6706     24.9953    186.7885          34.7300     24.9868    195.0158
          (     216.9185     98.7664     -0.1124 ) (     225.1762     98.8524     -0.1123 )
   15     1     246.1502     36.7188     40.2760         254.4792     36.7366     40.3205
          2      41.0702    228.3358     35.0020          41.0753    236.5525     34.9813
          3      44.3787     27.4335    199.4308          44.4381     27.4250    207.6582
          (     224.6389    130.8560      0.6231 ) (     232.8966    130.9511      0.6228 )
   16     1     263.4466    -35.6133     36.3161         271.7756    -35.5955     36.3605
          2     -34.7520    269.8553    -36.2190         -34.7469    278.0721    -36.2397
          3      36.7209    -38.6340    287.6858          36.7804    -38.6426    295.9131
          (     273.6626    116.4367      0.8096 ) (     281.9203    116.4369      0.8113 )
   17     1     177.6932    -52.8420    -46.6270         186.0222    -52.8242    -46.5825
          2     -55.9430    173.0784     26.3324         -55.9379    181.2952     26.3117
          3     -54.5470     22.2168    244.9036         -54.4876     22.2083    253.1310
          (     198.5584    174.3012      0.2247 ) (     206.8161    174.2012      0.2245 )
   18     1     179.6822    -61.9945    -37.9230         188.0113    -61.9767    -37.8786
          2     -64.8141    203.8659     11.3851         -64.8090    212.0826     11.3643
          3     -32.7760     20.2181    209.6307         -32.7165     20.2096    217.8580
          (     197.7263    151.8440      0.0634 ) (     205.9840    151.7450      0.0636 )
   19     1     157.6926      0.7110     22.4464         166.0217      0.7288     22.4909
          2       0.1159    164.7948     16.7089           0.1211    173.0115     16.6882
          3      27.3049     23.8639    226.6641          27.3644     23.8553    234.8915
          (     183.0505     92.6562      0.6724 ) (     191.3082     92.6353      0.6731 )
   20     1     261.5790    -19.9631    -36.7650         269.9080    -19.9453    -36.7206
          2     -31.2114    264.5173     34.0810         -31.2063    272.7340     34.0602
          3     -32.6804     31.4420    260.8756         -32.6209     31.4335    269.1029
          (     262.3240     99.7056      0.7388 ) (     270.5817     99.6079      0.7392 )
   21     1     350.0604      4.8184     -1.8930         358.3895      4.8362     -1.8485
          2       5.6790    354.4641     -0.8354           5.6841    362.6808     -0.8562
          3      -0.8369     -0.1945    347.1069          -0.7774     -0.2030    355.3343
          (     350.5438     12.1792      0.7140 ) (     358.8015     12.1196      0.7328 )
   22     1     292.6439      1.6333     -3.6269         300.9729      1.6511     -3.5824
          2       4.5683    305.2872     -3.7404           4.5734    313.5039     -3.7612
          3      -2.5149     -3.3435    294.6552          -2.4555     -3.3520    302.8826
          (     297.5288     16.9873      0.4828 ) (     305.7865     16.8733      0.4967 )
   23     1     274.7507     35.1177     -0.8618         283.0797     35.1355     -0.8173
          2      30.3970    321.7126     -7.2105          30.4021    329.9293     -7.2312
          3       1.8423     -4.1401    247.3411           1.9017     -4.1486    255.5684
          (     281.2681     92.4905      0.7316 ) (     289.5258     92.5330      0.7292 )
   24     1     246.1580     46.6120     44.3478         254.4871     46.6298     44.3923
          2      50.0133    219.7640     32.2590          50.0184    227.9807     32.2383
          3      47.4514     27.0472    202.6976          47.5109     27.0387    210.9249
          (     222.8732    136.9855      0.8419 ) (     231.1309    137.0887      0.8414 )
   25     1     326.1380     -2.8022      9.7014         334.4671     -2.7844      9.7459
          2      -0.2101    333.2488     -8.3798          -0.2050    341.4655     -8.4005
          3       9.2678     -9.1478    330.8376           9.3273     -9.1563    339.0650
          (     330.0748     26.8770      0.1586 ) (     338.3325     26.9388      0.1555 )
   26     1     219.1918    -38.6887     30.1243         227.5208    -38.6709     30.1688
          2     -35.8665    231.9447    -27.8619         -35.8614    240.1615    -27.8826
          3      33.7285    -26.0408    268.3504          33.7879    -26.0493    276.5777
          (     239.8290    120.4332      0.3639 ) (     248.0867    120.4303      0.3655 )
   27     1     252.8044    -40.6423     37.3820         261.1334    -40.6245     37.4265
          2     -40.9982    261.7487    -38.1158         -40.9931    269.9654    -38.1366
          3      36.0772    -40.7237    288.2711          36.1367    -40.7322    296.4985
          (     267.6081    131.2311      0.6488 ) (     275.8658    131.2292      0.6503 )
   28     1     252.1529     39.4912     34.3780         260.4819     39.5090     34.4224
          2      39.4354    198.9033     20.3481          39.4405    207.1200     20.3273
          3      33.0883     19.1322    184.7339          33.1477     19.1237    192.9612
          (     211.9300    118.2333      0.8561 ) (     220.1877    118.3414      0.8562 )
   29     1     266.8402    -42.0288    -30.5761         275.1693    -42.0110    -30.5316
          2     -46.8390    265.0543     27.7447         -46.8339    273.2711     27.7240
          3     -25.6139     24.4685    254.7253         -25.5544     24.4599    262.9526
          (     262.2066    108.4935      0.7456 ) (     270.4643    108.4218      0.7459 )
   30     1     269.5368    -12.1936     -8.6401         277.8659    -12.1758     -8.5956
          2      -6.8586    314.0003    -16.0507          -6.8535    322.2171    -16.0715
          3      -9.5518    -18.3059    283.4765          -9.4924    -18.3144    291.7039
          (     289.0046     62.4073      0.1929 ) (     297.2623     62.3045      0.1957 )
   31     1     324.9568     -3.4807    -20.1550         333.2858     -3.4629    -20.1105
          2      -5.0851    321.0835     11.8922          -5.0800    329.3002     11.8715
          3     -19.9397     11.7721    322.3450         -19.8803     11.7636    330.5724
          (     322.7951     46.8712      0.2854 ) (     331.0528     46.7730      0.2862 )
   32     1     171.5174    -57.9335    -35.4823         179.8465    -57.9157    -35.4378
          2     -51.6782    170.0170     25.8155         -51.6731    178.2337     25.7948
          3     -50.0846     22.1879    235.9376         -50.0252     22.1794    244.1650
          (     192.4907    164.6261      0.1503 ) (     200.7484    164.5286      0.1500 )
   33     1     266.1744     33.3627      3.6599         274.5034     33.3805      3.7044
          2      29.8922    320.3610     -1.8185          29.8973    328.5778     -1.8393
          3       2.9053      0.0254    261.7192           2.9647      0.0169    269.9466
          (     282.7515     84.3096      0.7125 ) (     291.0092     84.2900      0.7124 )
   34     1     341.3075     11.3416     -0.4666         349.6365     11.3594     -0.4221
          2      10.8686    352.2227     -2.2955          10.8737    360.4395     -2.3163
          3       0.0691     -0.8285    339.6192           0.1285     -0.8370    347.8466
          (     344.3831     24.9345      0.5758 ) (     352.6409     24.9184      0.5777 )
   35     1     338.9555     10.3328    -16.6475         347.2846     10.3506    -16.6030
          2      13.7541    346.6828     15.1870          13.7592    354.8995     15.1663
          3     -15.1658     12.4255    334.3479         -15.1064     12.4170    342.5753
          (     339.9954     44.9902     -0.8487 ) (     348.2531     44.9253     -0.8482 )
   36     1     268.4269     44.1515      0.6373         276.7559     44.1693      0.6818
          2      39.6092    321.7176    -19.3129          39.6143    329.9344    -19.3337
          3      -3.7361    -12.7147    242.1424          -3.6766    -12.7233    250.3698
          (     277.4290    110.9017      0.7534 ) (     285.6867    110.9540      0.7511 )
   37     1     566.8654      8.0153      3.1309         575.1944      8.0331      3.1754
          2       8.0883    570.1454     -1.3175           8.0934    578.3621     -1.3382
          3       2.4034     -1.3019    560.1492           2.4629     -1.3105    568.3766
          (     565.7200     19.5242      0.3916 ) (     573.9777     19.5990      0.3842 )
   38     1     567.6745     -0.1344     10.5842         576.0036     -0.1166     10.6287
          2       1.1432    565.6219     -4.5440           1.1483    573.8386     -4.5648
          3       8.9926     -5.2884    568.2561           9.0520     -5.2969    576.4835
          (     567.1842     22.0687      0.0986 ) (     575.4419     22.1803      0.0994 )
   39     1     556.5490      1.1910      2.8768         564.8781      1.2088      2.9213
          2       1.1882    556.8957     -5.2432           1.1933    565.1124     -5.2640
          3       3.4314     -5.6282    561.4023           3.4908     -5.6367    569.6297
          (     558.2823     13.8561      0.1234 ) (     566.5400     13.9141      0.1113 )
   40     1     569.0454      6.1491      1.2167         577.3744      6.1669      1.2611
          2       6.9494    571.3276      0.3840           6.9545    579.5443      0.3632
          3       0.5290      0.3511    565.1846           0.5884      0.3426    573.4120
          (     568.5192     13.4660      0.7321 ) (     576.7769     13.4990      0.7320 )
   41     1    1206.4136     -6.7887      0.8798        1214.7426     -6.7709      0.9243
          2      -8.1895   1205.1544      1.3638          -8.1844   1213.3711      1.3430
          3       2.2006      5.7139   1195.0539           2.2601      5.7053   1203.2812
          (    1202.2073     20.7696      0.2307 ) (    1210.4650     20.8056      0.2251 )
   42     1    1181.0704     -6.8915     -0.8098        1189.3995     -6.8737     -0.7653
          2      -6.5396   1172.3309      3.8791          -6.5345   1180.5477      3.8584
          3      -2.2277      5.1183   1180.2082          -2.1683      5.1098   1188.4356
          (    1177.8699     18.9486     -0.1897 ) (    1186.1276     18.9332     -0.1979 )
   43     1    1201.5555     -4.1697      4.2121        1209.8845     -4.1519      4.2566
          2      -4.4833   1207.8842     -0.7896          -4.4782   1216.1010     -0.8103
          3       3.4362     -2.5099   1201.5823           3.4957     -2.5184   1209.8096
          (    1203.6740     13.9018      0.2546 ) (    1211.9317     13.9173      0.2526 )
   44     1    1210.7906     -7.6067      1.2028        1219.1196     -7.5889      1.2473
          2     -11.7136   1203.7406      3.2567         -11.7085   1211.9573      3.2359
          3       2.0640      7.2697   1187.6534           2.1234      7.2612   1195.8807
          (    1200.7282     32.4239      0.1308 ) (    1208.9859     32.4752      0.1289 )
   45     1    1205.4709     -1.8176      5.1486        1213.8000     -1.7998      5.1930
          2      -2.1462   1213.6319      1.3271          -2.1411   1221.8486      1.3064
          3       4.4786      0.9013   1209.7171           4.5381      0.8928   1217.9445
          (    1209.6066     12.1933     -0.7950 ) (    1217.8644     12.1547     -0.8077 )
   46     1    1206.7959      3.2553     -3.0442        1215.1250      3.2731     -2.9997
          2       3.5435   1203.9444      0.2459           3.5486   1212.1611      0.2252
          3      -2.9162      0.9395   1203.8468          -2.8567      0.9310   1212.0742
          (    1204.8624      9.6922      0.1188 ) (    1213.1201      9.6782      0.1351 )
   47     1    1185.8043     -3.7732     -0.6990        1194.1333     -3.7554     -0.6545
          2      -1.3969   1173.5775      5.4228          -1.3918   1181.7942      5.4020
          3      -2.9346      3.6332   1189.4045          -2.8752      3.6247   1197.6319
          (    1182.9288     19.5824     -0.3283 ) (    1191.1865     19.5532     -0.3429 )
   48     1    1182.2978     -6.1757     -6.7553        1190.6269     -6.1579     -6.7109
          2      -4.0751   1183.9521      2.5741          -4.0700   1192.1688      2.5534
          3      -7.0524      3.4707   1188.4124          -6.9929      3.4622   1196.6397
          (    1184.8874     18.8967      0.3573 ) (    1193.1451     18.7670      0.3622 )
   49     1    1190.1612      4.1750      2.2660        1198.4903      4.1928      2.3105
          2       2.4930   1209.1231     -0.6956           2.4981   1217.3398     -0.7163
          3       2.6267     -3.3154   1194.3792           2.6862     -3.3240   1202.6065
          (    1197.8878     21.5337      0.3343 ) (    1206.1456     21.4962      0.3308 )
   50     1    1190.9020      1.8328      1.4457        1199.2311      1.8506      1.4901
          2       2.4100   1207.4652     -4.5276           2.4151   1215.6820     -4.5483
          3       0.9346     -5.2885   1197.1053           0.9940     -5.2970   1205.3326
          (    1198.4908     19.4722      0.4072 ) (    1206.7486     19.4195      0.4070 )
   51     1    1195.8843     -0.0246     -1.0509        1204.2133     -0.0068     -1.0065
          2       0.9783   1204.5087     -4.4252           0.9834   1212.7254     -4.4459
          3      -1.4172     -3.6284   1205.5399          -1.3578     -3.6369   1213.7673
          (    1201.9776     13.4710      0.2168 ) (    1210.2353     13.3630      0.2314 )
   52     1    1194.2344      4.8014     -1.3435        1202.5634      4.8192     -1.2990
          2       5.0661   1208.6864     -3.1595           5.0712   1216.9032     -3.1802
          3      -1.0450     -3.4526   1198.1976          -0.9856     -3.4612   1206.4250
          (    1200.3728     18.4563      0.5072 ) (    1208.6305     18.3722      0.5149 )
   53     1    1768.0543     53.0866      7.7916        1776.3833     53.1044      7.8361
          2      53.6036   1794.2677     -7.7156          53.6087   1802.4844     -7.7364
          3       3.5820     -9.6304   1739.4049           3.6415     -9.6389   1747.6323
          (    1767.2423    115.2419      0.5906 ) (    1775.5000    115.2890      0.5897 )
   54     1    1843.3120     59.7086     -2.9118        1851.6410     59.7264     -2.8673
          2      57.9855   1862.7452      1.9573          57.9906   1870.9619      1.9366
          3      -4.4484      1.6341   1795.0685          -4.3890      1.6256   1803.2958
          (    1833.7086    122.5141      0.8676 ) (    1841.9663    122.4867      0.8693 )
   55     1    1853.6956     11.5381     -1.9969        1862.0247     11.5559     -1.9525
          2      12.6108   1857.1282      1.2715          12.6159   1865.3449      1.2508
          3      -5.1151      1.3636   1850.3413          -5.0556      1.3551   1858.5687
          (    1853.7217     25.9737      0.2321 ) (    1861.9794     25.9474      0.2391 )
   56     1    3997.3394    -31.3219    -86.2124        4005.6684    -31.3041    -86.1679
          2     -29.8405   3621.8410     -2.4391         -29.8354   3630.0577     -2.4599
          3     -84.4835     16.8218   3617.2173         -84.4240     16.8133   3625.4447
          (    3745.4659    419.1977      0.9024 ) (    3753.7236    419.2448      0.9026 )
   57     1    3859.2890     -5.0607    231.9593        3867.6180     -5.0429    232.0037
          2      -5.2414   3517.1304    -14.9172          -5.2363   3525.3471    -14.9379
          3     215.8264    -27.1009   3624.1347         215.8859    -27.1094   3632.3621
          (    3666.8514    513.0396      0.8387 ) (    3675.1091    513.1913      0.8387 )
   58     1    3732.0448     29.5603    228.8403        3740.3738     29.5781    228.8848
          2      22.9995   3504.1988     -8.2846          23.0046   3512.4155     -8.3053
          3     207.1544     -0.5010   3712.9271         207.2139     -0.5095   3721.1544
          (    3649.7235    458.6617      0.8140 ) (    3657.9813    458.7902      0.8139 )
   59     1    3757.3364    -18.3466    192.3231        3765.6655    -18.3288    192.3676
          2      -4.8025   3516.4498    -12.4692          -4.7974   3524.6665    -12.4900
          3     224.1795    -28.7811   3697.3108         224.2389    -28.7896   3705.5382
          (    3657.0324    430.8425      0.9253 ) (    3665.2901    430.9816      0.9252 )
   60     1    3739.8208    -31.5663    191.0008        3748.1498    -31.5485    191.0453
          2      -9.6199   3541.8195    -31.3751          -9.6148   3550.0362    -31.3958
          3     210.4096    -51.7573   3670.9785         210.4691    -51.7658   3679.2059
          (    3650.8729    420.0061      0.7576 ) (    3659.1306    420.1403      0.7575 )
```

The susceptibility's mean is -487.7. For a cell of 870.4 Å³ that is -0.930×10⁻⁶ by volume, so the sample's own field adds −(8π/3) × (-0.930) = 7.79 ppm. Atom 1's tensor without that term has the diagonal 256.86, 268.50, 287.26, whose mean is 270.87. With the term, and averaged over like atoms, F1 has 278.67 ppm. Like atoms differ by at most 0.00 ppm before they are averaged.

| Site | σ₁₁ | σ₂₂ | σ₃₃ | Isotropic |
| --- | --- | --- | --- | --- |
| F1 | 234.2 | 251.6 | 350.2 | 278.7 |
| F2 | 325.4 | 337.1 | 358.2 | 340.2 |
| F3 | 342.0 | 351.8 | 368.4 | 354.1 |
| F4 | 347.8 | 360.1 | 368.0 | 358.7 |
| F5 | 352.9 | 355.5 | 361.0 | 356.5 |
| F6 | 347.7 | 353.2 | 354.3 | 351.8 |
| F7 | 323.1 | 350.9 | 359.6 | 344.6 |
| F8 | 331.0 | 335.9 | 356.0 | 341.0 |
| F9 | 230.2 | 253.8 | 338.1 | 274.0 |
| F10 | 303.4 | 313.4 | 323.1 | 313.3 |
| F11 | 305.6 | 331.1 | 344.7 | 327.1 |
| F12 | 248.5 | 272.3 | 354.3 | 291.7 |
| F13 | 210.6 | 231.3 | 327.0 | 256.3 |
| F14 | 173.5 | 228.4 | 272.3 | 224.7 |
| F15 | 180.6 | 205.2 | 311.5 | 232.4 |
| F16 | 239.0 | 250.0 | 355.4 | 281.5 |
| F17 | 125.8 | 193.3 | 300.0 | 206.4 |
| F18 | 131.2 | 202.3 | 283.0 | 205.5 |
| F19 | 154.9 | 170.1 | 247.6 | 190.8 |
| F20 | 232.6 | 245.6 | 332.2 | 270.1 |
| F21 | 353.8 | 355.4 | 365.9 | 358.3 |
| F22 | 298.3 | 302.5 | 315.2 | 305.3 |
| F23 | 254.1 | 266.5 | 346.6 | 289.1 |
| F24 | 181.4 | 192.2 | 318.4 | 230.7 |
| F25 | 325.1 | 336.5 | 352.1 | 337.9 |
| F26 | 194.7 | 232.9 | 315.2 | 247.6 |
| F27 | 224.0 | 247.0 | 355.3 | 275.4 |
| F28 | 177.5 | 185.9 | 295.8 | 219.7 |
| F29 | 229.3 | 243.1 | 337.7 | 270.0 |
| F30 | 267.7 | 292.7 | 330.0 | 296.8 |
| F31 | 309.4 | 326.1 | 356.2 | 330.6 |
| F32 | 122.1 | 192.1 | 286.7 | 200.3 |
| F33 | 258.4 | 270.6 | 342.7 | 290.5 |
| F34 | 342.1 | 347.4 | 367.0 | 352.2 |
| F35 | 319.0 | 360.5 | 363.9 | 347.8 |
| F36 | 243.6 | 257.4 | 354.6 | 285.2 |
| Mg1 | 565.0 | 571.0 | 584.6 | 573.5 |
| Mg2 | 564.2 | 574.3 | 586.4 | 575.0 |
| Mg3 | 559.4 | 565.5 | 573.3 | 566.1 |
| Mg4 | 571.2 | 573.0 | 584.7 | 576.3 |
| K1 | 1200.4 | 1208.4 | 1221.2 | 1210.0 |
| K2 | 1175.6 | 1186.9 | 1194.5 | 1185.7 |
| K3 | 1205.1 | 1210.3 | 1219.0 | 1211.5 |
| K4 | 1193.0 | 1207.1 | 1225.4 | 1208.5 |
| K5 | 1209.7 | 1220.7 | 1221.8 | 1217.4 |
| K6 | 1208.0 | 1212.2 | 1217.7 | 1212.7 |
| K7 | 1179.8 | 1192.9 | 1199.4 | 1190.7 |
| K8 | 1184.4 | 1190.4 | 1203.2 | 1192.7 |
| K9 | 1196.1 | 1203.3 | 1217.6 | 1205.7 |
| K10 | 1197.9 | 1203.7 | 1217.3 | 1206.3 |
| K11 | 1203.6 | 1208.7 | 1217.0 | 1209.8 |
| K12 | 1200.5 | 1205.0 | 1218.9 | 1208.2 |
| Zn1 | 1728.7 | 1752.4 | 1844.0 | 1775.0 |
| Zn2 | 1798.0 | 1806.0 | 1920.5 | 1841.5 |
| Zn3 | 1849.6 | 1859.5 | 1875.5 | 1861.5 |
| Sn1 | 3606.7 | 3627.1 | 4025.9 | 3753.3 |
| Sn2 | 3489.8 | 3531.2 | 4003.0 | 3674.6 |
| Sn3 | 3490.3 | 3533.1 | 3949.1 | 3657.5 |
| Sn4 | 3515.8 | 3531.9 | 3946.8 | 3664.8 |
| Sn5 | 3501.6 | 3552.6 | 3921.8 | 3658.7 |

| Site | Atoms | Isotropic shielding (ppm) | Span (ppm) | Skew |
| --- | --- | --- | --- | --- |
| F1 | 1 | 281.1 ± 2.4 | 111.7 ± 4.4 | +0.76 |
| F2 | 1 | 342.6 ± 2.4 | 27.1 ± 5.6 | +0.56 |
| F3 | 1 | 351.1 ± 2.9 | 25.2 ± 1.2 | +0.68 |
| F4 | 1 | 356.4 ± 2.3 | 20.3 ± 0.2 | +0.03 |
| F5 | 1 | 356.5 ± 0.1 | 8.3 ± 0.2 | -0.29 |
| F6 | 1 | 353.5 ± 1.7 | 5.3 ± 1.3 | -0.39 |
| F7 | 1 | 345.4 ± 0.9 | 37.6 ± 1.1 | -0.59 |
| F8 | 1 | 342.4 ± 1.4 | 23.8 ± 1.2 | +0.76 |
| F9 | 1 | 275.4 ± 1.3 | 105.0 ± 2.8 | +0.62 |
| F10 | 1 | 316.1 ± 2.8 | 15.8 ± 3.9 | -0.01 |
| F11 | 1 | 327.2 ± 0.1 | 37.7 ± 1.4 | -0.33 |
| F12 | 1 | 281.2 ± 10.5 | 111.3 ± 5.6 | +0.89 |
| F13 | 1 | 259.6 ± 3.3 | 110.3 ± 6.1 | +0.73 |
| F14 | 1 | 225.7 ± 1.0 | 96.0 ± 2.8 | -0.10 |
| F15 | 1 | 229.8 ± 2.6 | 136.0 ± 5.1 | +0.59 |
| F16 | 1 | 280.8 ± 0.6 | 114.5 ± 2.0 | +0.86 |
| F17 | 1 | 207.4 ± 1.0 | 172.4 ± 1.8 | +0.27 |
| F18 | 1 | 207.0 ± 1.5 | 149.4 ± 2.3 | +0.07 |
| F19 | 1 | 191.1 ± 0.3 | 93.9 ± 1.3 | +0.74 |
| F20 | 1 | 269.9 ± 0.2 | 105.7 ± 6.1 | +0.61 |
| F21 | 1 | 358.8 ± 0.5 | 12.4 ± 0.3 | +0.87 |
| F22 | 1 | 306.2 ± 0.9 | 16.6 ± 0.3 | +0.14 |
| F23 | 1 | 286.0 ± 3.1 | 94.5 ± 1.9 | +0.85 |
| F24 | 1 | 228.8 ± 1.9 | 139.9 ± 2.9 | +0.80 |
| F25 | 1 | 338.8 ± 1.0 | 25.3 ± 1.6 | +0.19 |
| F26 | 1 | 249.2 ± 1.6 | 118.2 ± 2.3 | +0.46 |
| F27 | 1 | 274.2 ± 1.2 | 128.6 ± 2.7 | +0.71 |
| F28 | 1 | 221.8 ± 2.1 | 113.2 ± 5.1 | +0.91 |
| F29 | 1 | 270.0 ± <0.1 | 109.4 ± 0.9 | +0.86 |
| F30 | 1 | 299.6 ± 2.8 | 58.9 ± 3.5 | +0.11 |
| F31 | 1 | 332.4 ± 1.9 | 42.5 ± 4.2 | +0.37 |
| F32 | 1 | 200.5 ± 0.2 | 159.0 ± 5.6 | +0.18 |
| F33 | 1 | 288.0 ± 2.6 | 87.6 ± 3.2 | +0.76 |
| F34 | 1 | 352.9 ± 0.7 | 25.4 ± 0.4 | +0.57 |
| F35 | 1 | 345.1 ± 2.6 | 52.4 ± 7.5 | -0.78 |
| F36 | 1 | 278.7 ± 6.5 | 114.5 ± 3.6 | +0.95 |
| Mg1 | 1 | 573.9 ± 0.4 | 18.6 ± 1.0 | +0.46 |
| Mg2 | 1 | 571.4 ± 3.6 | 16.0 ± 6.2 | -0.35 |
| Mg3 | 1 | 566.1 ± <0.1 | 13.5 ± 0.5 | +0.06 |
| Mg4 | 1 | 575.3 ± 1.0 | 14.2 ± 0.7 | +0.77 |
| K1 | 1 | 1210.2 ± 0.2 | 21.6 ± 0.8 | +0.19 |
| K2 | 1 | 1185.9 ± 0.3 | 20.0 ± 1.1 | -0.13 |
| K3 | 1 | 1211.5 ± 0.1 | 12.9 ± 1.0 | +0.19 |
| K4 | 1 | 1208.9 ± 0.4 | 33.7 ± 1.3 | +0.12 |
| K5 | 1 | 1217.7 ± 0.3 | 11.4 ± 0.8 | -0.80 |
| K6 | 1 | 1213.2 ± 0.5 | 9.3 ± 0.3 | +0.18 |
| K7 | 1 | 1191.0 ± 0.2 | 19.6 ± <0.1 | -0.36 |
| K8 | 1 | 1193.3 ± 0.7 | 20.0 ± 1.2 | +0.34 |
| K9 | 1 | 1205.7 ± <0.1 | 19.8 ± 1.7 | +0.59 |
| K10 | 1 | 1206.9 ± 0.6 | 17.7 ± 1.8 | +0.49 |
| K11 | 1 | 1209.6 ± 0.2 | 13.2 ± 0.2 | +0.21 |
| K12 | 1 | 1208.8 ± 0.6 | 17.2 ± 1.3 | +0.62 |
| Zn1 | 1 | 1775.8 ± 0.7 | 115.3 ± <0.1 | +0.65 |
| Zn2 | 1 | 1842.1 ± 0.5 | 124.8 ± 2.3 | +0.83 |
| Zn3 | 1 | 1860.2 ± 1.3 | 33.5 ± 7.5 | -0.04 |
| Sn1 | 1 | 3753.9 ± 0.6 | 420.8 ± 1.6 | +0.91 |
| Sn2 | 1 | 3675.3 ± 0.6 | 519.2 ± 6.0 | +0.82 |
| Sn3 | 1 | 3654.0 ± 3.6 | 470.2 ± 11.4 | +0.77 |
| Sn4 | 1 | 3656.7 ± 8.2 | 441.7 ± 10.7 | +0.86 |
| Sn5 | 1 | 3653.4 ± 5.2 | 435.6 ± 15.5 | +0.70 |

### KSnF3, a competing phase

Within 0.02 Å its space group is P-1, and its cell of 40 atoms has these vectors in Å, which fix x, y and z: a₁ = (7.9322, 0.0000, 0.0000); a₂ = (2.7055, 9.4038, 0.0000); a₃ = (3.0867, 0.8106, 9.5952). Each atom's number in VASP's tables for this cell (a supercell has its own), its site and its fractional coordinates are:

```
  1 F1    0.38608 0.68743 0.32992
  2 F1    0.61392 0.31258 0.67008
  3 F2    0.56793 0.82261 0.07211
  4 F2    0.43207 0.17739 0.92789
  5 F3    0.93007 0.85643 0.16238
  6 F3    0.06993 0.14357 0.83762
  7 F4    0.05716 0.59182 0.32431
  8 F4    0.94284 0.40818 0.67569
  9 F5    0.74374 0.64145 0.24797
 10 F5    0.25626 0.35855 0.75203
 11 F6    0.28006 0.71363 0.09396
 12 F6    0.71994 0.28637 0.90604
 13 F7    0.23586 0.05401 0.26061
 14 F7    0.76414 0.94599 0.73939
 15 F8    0.26258 0.22629 0.45632
 16 F8    0.73742 0.77371 0.54368
 17 F9    0.04104 0.70978 0.64499
 18 F9    0.95896 0.29022 0.35501
 19 F10   0.44220 0.86537 0.76890
 20 F10   0.55780 0.13463 0.23110
 21 F11   0.23263 0.92350 0.57330
 22 F11   0.76737 0.07650 0.42670
 23 F12   0.40973 0.63484 0.64071
 24 F12   0.59027 0.36516 0.35929
 25 K1    0.54102 0.88267 0.36209
 26 K1    0.45898 0.11733 0.63791
 27 K2    0.05134 0.84874 0.39371
 28 K2    0.94866 0.15126 0.60629
 29 K3    0.74385 0.51041 0.49064
 30 K3    0.25615 0.48959 0.50936
 31 K4    0.74453 0.02009 0.98527
 32 K4    0.25547 0.97991 0.01473
 33 Sn1   0.54433 0.61574 0.14154
 34 Sn1   0.45567 0.38426 0.85846
 35 Sn2   0.02882 0.64088 0.12570
 36 Sn2   0.97118 0.35912 0.87430
 37 Sn3   0.27160 0.25598 0.25057
 38 Sn3   0.72840 0.74402 0.74943
 39 Sn4   0.79626 0.21501 0.25204
 40 Sn4   0.20374 0.78499 0.74796
```

| Site | Atoms in the cell | Neighbours (within 1.2 times either atom's nearest, as they are or scaled by covalent radii, with no atom but hydrogen between; a cation among anions lists only those) |
| --- | --- | --- |
| F1 | 2 | 1 Sn at 2.04 Å; 1 F at 2.63 Å; 3 K at 2.63–2.65 Å |
| F2 | 2 | 1 Sn at 2.07 Å; 3 K at 2.58–3.02 Å |
| F3 | 2 | 1 Sn at 2.09 Å; 4 K at 2.71–3.10 Å |
| F4 | 2 | 1 Sn at 2.05 Å; 3 K at 2.70–2.78 Å |
| F5 | 2 | 2 Sn at 2.22–2.25 Å; 2 K at 2.58–2.67 Å; 1 F at 2.63 Å |
| F6 | 2 | 2 Sn at 2.21 Å; 1 K at 2.57 Å |
| F7 | 2 | 1 Sn at 2.06 Å; 3 K at 2.65–2.91 Å |
| F8 | 2 | 1 Sn at 2.04 Å; 3 K at 2.67–2.72 Å |
| F9 | 2 | 2 Sn at 2.21–2.33 Å; 2 K at 2.63–2.67 Å |
| F10 | 2 | 2 Sn at 2.22–2.32 Å; 2 K at 2.62–2.71 Å |
| F11 | 2 | 1 Sn at 2.04 Å; 4 K at 2.68–3.20 Å |
| F12 | 2 | 1 Sn at 2.03 Å; 2 K at 2.68–2.80 Å |
| K1 | 2 | 9 F at 2.62–3.20 Å |
| K2 | 2 | 8 F at 2.63–2.92 Å |
| K3 | 2 | 8 F at 2.58–2.80 Å |
| K4 | 2 | 7 F at 2.57–3.02 Å |
| Sn1 | 2 | 4 F at 2.04–2.25 Å |
| Sn2 | 2 | 4 F at 2.05–2.22 Å |
| Sn3 | 2 | 4 F at 2.04–2.33 Å |
| Sn4 | 2 | 4 F at 2.03–2.32 Å |

The main mesh makes the crystal repeat after at least 19.6 Å, with 12 k-points. On it r²SCAN-L's least direct gap is 3.57 eV. VASP's susceptibility, in 10⁻⁶ cm³ per mole of cells, and its tensors, in ppm, are:

```
Approximate magnetic susceptibility, vGv (10^-6 cm^3/mole)
     1       -345.420580         -2.629618         -0.613976
     2         -2.570338       -343.020144          1.232980
     3         -0.863322          1.613116       -345.703733

CSA tensor (J. Mason, Solid State Nucl. Magn. Reson. 2, 285 (1993))
  for chemical shielding  (including the isotropic core contribution)
  BDIR labels direction of applied magnetic field (i.e. B0)
  For BDIR==1, B0 along x-axis, etc.
  Induced field listed along cartesian directions for each BDIR
 ------------------------------------------------------------------------------------------
                 EXCLUDING G=0 CONTRIBUTION              INCLUDING G=0 CONTRIBUTION
 ------------------------------------------------------------------------------------------
  ion  BDIR            X           Y           Z                X           Y           Z
          (   iso_shield        span        skew ) (   iso_shield        span        skew )
 ------------------------------------------------------------------------------------------
    1     1     206.7087    -12.3529    -23.1014         214.2302    -12.3053    -23.1062
          2     -16.4307    218.1350     52.7563         -16.3843    225.6315     52.7453
          3     -24.7806     57.1826    276.1943         -24.7778     57.1580    283.7567
          (     233.6794    131.4390      0.7779 ) (     241.2061    131.4270      0.7778 )
    2     1     206.7087    -12.3529    -23.1014         214.2302    -12.3053    -23.1062
          2     -16.4307    218.1350     52.7563         -16.3843    225.6315     52.7453
          3     -24.7806     57.1826    276.1943         -24.7778     57.1580    283.7567
          (     233.6794    131.4390      0.7779 ) (     241.2061    131.4270      0.7778 )
    3     1     201.7560     28.0352     -8.9348         209.2774     28.0828     -8.9397
          2      23.9985    294.1864    -26.2522          24.0449    301.6828    -26.2631
          3      -8.1012    -27.0303    177.4268          -8.0984    -27.0549    184.9891
          (     224.4564    135.7083      0.6506 ) (     231.9831    135.6840      0.6514 )
    4     1     201.7560     28.0352     -8.9348         209.2774     28.0828     -8.9397
          2      23.9985    294.1864    -26.2522          24.0449    301.6828    -26.2631
          3      -8.1012    -27.0303    177.4268          -8.0984    -27.0549    184.9891
          (     224.4564    135.7083      0.6506 ) (     231.9831    135.6840      0.6514 )
    5     1     223.6355     -2.8710      7.2358         231.1569     -2.8234      7.2310
          2      -4.3630    317.1551     33.1549          -4.3166    324.6515     33.1440
          3       5.9607     35.3629    203.8811           5.9635     35.3383    211.4434
          (     248.2239    134.1441      0.5118 ) (     255.7506    134.0641      0.5123 )
    6     1     223.6355     -2.8710      7.2358         231.1569     -2.8234      7.2310
          2      -4.3630    317.1551     33.1549          -4.3166    324.6515     33.1440
          3       5.9607     35.3629    203.8811           5.9635     35.3383    211.4434
          (     248.2239    134.1441      0.5118 ) (     255.7506    134.0641      0.5123 )
    7     1     204.5001     -5.8398     48.9914         212.0215     -5.7921     48.9866
          2      -3.6248    191.4641     -0.9497          -3.5784    198.9606     -0.9606
          3      45.1760      3.6141    297.0102          45.1788      3.5895    304.5726
          (     230.9915    134.5757      0.8240 ) (     238.5182    134.5684      0.8255 )
    8     1     204.5001     -5.8398     48.9914         212.0215     -5.7921     48.9866
          2      -3.6248    191.4641     -0.9497          -3.5784    198.9606     -0.9606
          3      45.1760      3.6141    297.0102          45.1788      3.5895    304.5726
          (     230.9915    134.5757      0.8240 ) (     238.5182    134.5684      0.8255 )
    9     1     217.4870     -1.8327    -21.6408         225.0084     -1.7851    -21.6456
          2      -2.0309    105.1218     -1.9034          -1.9845    112.6183     -1.9143
          3     -24.8820     13.5218    174.8891         -24.8792     13.4973    182.4515
          (     165.8326    123.2240      0.0205 ) (     173.3594    123.2497      0.0198 )
   10     1     217.4870     -1.8327    -21.6408         225.0084     -1.7851    -21.6456
          2      -2.0309    105.1218     -1.9034          -1.9845    112.6183     -1.9143
          3     -24.8820     13.5218    174.8891         -24.8792     13.4973    182.4515
          (     165.8326    123.2240      0.0205 ) (     173.3594    123.2497      0.0198 )
   11     1     270.4321    -23.1553      4.8978         277.9535    -23.1077      4.8930
          2     -28.4621    180.7590    -30.4907         -28.4157    188.2554    -30.5017
          3      -1.5584    -22.1586    105.0688          -1.5556    -22.1831    112.6312
          (     185.4200    181.1652      0.0580 ) (     192.9467    181.1144      0.0578 )
   12     1     270.4321    -23.1553      4.8978         277.9535    -23.1077      4.8930
          2     -28.4621    180.7590    -30.4907         -28.4157    188.2554    -30.5017
          3      -1.5584    -22.1586    105.0688          -1.5556    -22.1831    112.6312
          (     185.4200    181.1652      0.0580 ) (     192.9467    181.1144      0.0578 )
   13     1     213.0110     42.6062     -4.2950         220.5324     42.6539     -4.2999
          2      44.3310    309.2632    -14.6242          44.3774    316.7596    -14.6351
          3      -8.7541    -11.9861    200.5695          -8.7513    -12.0107    208.1319
          (     240.9479    131.9609      0.9445 ) (     248.4746    131.9922      0.9440 )
   14     1     213.0110     42.6062     -4.2950         220.5324     42.6539     -4.2999
          2      44.3310    309.2632    -14.6242          44.3774    316.7596    -14.6351
          3      -8.7541    -11.9861    200.5695          -8.7513    -12.0107    208.1319
          (     240.9479    131.9609      0.9445 ) (     248.4746    131.9922      0.9440 )
   15     1     200.0955     -2.9567     31.8623         207.6170     -2.9091     31.8575
          2      -2.5751    191.5152    -26.0051          -2.5287    199.0116    -26.0161
          3      32.7634    -26.3125    320.2763          32.7662    -26.3371    327.8386
          (     237.2956    148.3460      0.8791 ) (     244.8224    148.4418      0.8779 )
   16     1     200.0955     -2.9567     31.8623         207.6170     -2.9091     31.8575
          2      -2.5751    191.5152    -26.0051          -2.5287    199.0116    -26.0161
          3      32.7634    -26.3125    320.2763          32.7662    -26.3371    327.8386
          (     237.2956    148.3460      0.8791 ) (     244.8224    148.4418      0.8779 )
   17     1     220.0066     20.3669     23.1052         227.5281     20.4146     23.1004
          2      22.2656    144.8319     27.7897          22.3121    152.3284     27.7787
          3      20.5389     27.1220    160.5894          20.5418     27.0974    168.1517
          (     175.1426    112.7100      0.2752 ) (     182.6694    112.7239      0.2758 )
   18     1     220.0066     20.3669     23.1052         227.5281     20.4146     23.1004
          2      22.2656    144.8319     27.7897          22.3121    152.3284     27.7787
          3      20.5389     27.1220    160.5894          20.5418     27.0974    168.1517
          (     175.1426    112.7100      0.2752 ) (     182.6694    112.7239      0.2758 )
   19     1     276.5835    -29.6472     -2.0227         284.1050    -29.5996     -2.0276
          2     -25.1487    193.3901     -0.1531         -25.1023    200.8865     -0.1641
          3       4.3948      5.1293    105.8399           4.3976      5.1047    113.4023
          (     191.9378    179.0513      0.1117 ) (     199.4646    178.9814      0.1118 )
   20     1     276.5835    -29.6472     -2.0227         284.1050    -29.5996     -2.0276
          2     -25.1487    193.3901     -0.1531         -25.1023    200.8865     -0.1641
          3       4.3948      5.1293    105.8399           4.3976      5.1047    113.4023
          (     191.9378    179.0513      0.1117 ) (     199.4646    178.9814      0.1118 )
   21     1     198.9934     -2.7352    -14.5901         206.5149     -2.6876    -14.5950
          2      -7.2529    229.7643    -48.7261          -7.2065    237.2608    -48.7370
          3     -14.4543    -53.1106    307.2608         -14.4515    -53.1352    314.8232
          (     245.3395    143.3951      0.6834 ) (     252.8663    143.4109      0.6847 )
   22     1     198.9934     -2.7352    -14.5901         206.5149     -2.6876    -14.5950
          2      -7.2529    229.7643    -48.7261          -7.2065    237.2608    -48.7370
          3     -14.4543    -53.1106    307.2608         -14.4515    -53.1352    314.8232
          (     245.3395    143.3951      0.6834 ) (     252.8663    143.4109      0.6847 )
   23     1     186.4322    -54.3781    -36.7338         193.9537    -54.3304    -36.7386
          2     -51.7137    234.0707     41.1458         -51.6673    241.5671     41.1349
          3     -46.4697     31.9226    227.5682         -46.4669     31.8980    235.1305
          (     216.0237    157.4757      0.4098 ) (     223.5504    157.4065      0.4095 )
   24     1     186.4322    -54.3781    -36.7338         193.9537    -54.3304    -36.7386
          2     -51.7137    234.0707     41.1458         -51.6673    241.5671     41.1349
          3     -46.4697     31.9226    227.5682         -46.4669     31.8980    235.1305
          (     216.0237    157.4757      0.4098 ) (     223.5504    157.4065      0.4095 )
   25     1    1200.8730      1.9648     -3.2799        1208.3945      2.0125     -3.2847
          2       2.2894   1221.2939     -3.6764           2.3358   1228.7904     -3.6873
          3      -1.0152     -5.2383   1197.8136          -1.0124     -5.2628   1205.3760
          (    1206.6602     26.0930      0.6190 ) (    1214.1869     26.0542      0.6220 )
   26     1    1200.8730      1.9648     -3.2799        1208.3945      2.0125     -3.2847
          2       2.2894   1221.2939     -3.6764           2.3358   1228.7904     -3.6873
          3      -1.0152     -5.2383   1197.8136          -1.0124     -5.2628   1205.3760
          (    1206.6602     26.0930      0.6190 ) (    1214.1869     26.0542      0.6220 )
   27     1    1194.4189     -3.4380      5.8733        1201.9404     -3.3903      5.8685
          2      -5.0771   1198.6014     -6.1667          -5.0307   1206.0979     -6.1776
          3       3.7917     -3.8070   1200.0348           3.7946     -3.8315   1207.5971
          (    1197.6850     16.2691      0.6277 ) (    1205.2118     16.2372      0.6327 )
   28     1    1194.4189     -3.4380      5.8733        1201.9404     -3.3903      5.8685
          2      -5.0771   1198.6014     -6.1667          -5.0307   1206.0979     -6.1776
          3       3.7917     -3.8070   1200.0348           3.7946     -3.8315   1207.5971
          (    1197.6850     16.2691      0.6277 ) (    1205.2118     16.2372      0.6327 )
   29     1    1179.8629      1.8649     -3.5453        1187.3844      1.9125     -3.5502
          2       4.5386   1195.5185     -2.8769           4.5850   1203.0150     -2.8878
          3      -2.9336     -2.4542   1200.1331          -2.9308     -2.4788   1207.6955
          (    1191.8382     23.2931     -0.3354 ) (    1199.3649     23.3567     -0.3316 )
   30     1    1179.8629      1.8649     -3.5453        1187.3844      1.9125     -3.5502
          2       4.5386   1195.5185     -2.8769           4.5850   1203.0150     -2.8878
          3      -2.9336     -2.4542   1200.1331          -2.9308     -2.4788   1207.6955
          (    1191.8382     23.2931     -0.3354 ) (    1199.3649     23.3567     -0.3316 )
   31     1    1190.2583      2.8199      8.1531        1197.7798      2.8675      8.1483
          2       2.8047   1204.5624     -3.9180           2.8511   1212.0588     -3.9290
          3       7.4652     -6.7820   1192.2253           7.4680     -6.8066   1199.7876
          (    1195.6820     24.6164     -0.3486 ) (    1203.2087     24.6155     -0.3512 )
   32     1    1190.2583      2.8199      8.1531        1197.7798      2.8675      8.1483
          2       2.8047   1204.5624     -3.9180           2.8511   1212.0588     -3.9290
          3       7.4652     -6.7820   1192.2253           7.4680     -6.8066   1199.7876
          (    1195.6820     24.6164     -0.3486 ) (    1203.2087     24.6155     -0.3512 )
   33     1    3243.4896     13.4065    -73.9867        3251.0111     13.4541    -73.9916
          2      29.6525   3852.1845    231.9372          29.6990   3859.6809    231.9263
          3     -75.4072    239.9548   3487.3452         -75.4044    239.9302   3494.9075
          (    3527.6731    760.7394      0.4750 ) (    3535.1999    760.7193      0.4748 )
   34     1    3243.4896     13.4065    -73.9867        3251.0111     13.4541    -73.9916
          2      29.6525   3852.1845    231.9372          29.6990   3859.6809    231.9263
          3     -75.4072    239.9548   3487.3452         -75.4044    239.9302   3494.9075
          (    3527.6731    760.7394      0.4750 ) (    3535.1999    760.7193      0.4748 )
   35     1    3258.8002     49.9513    153.2275        3266.3217     49.9989    153.2227
          2      33.9357   3560.7262    220.8815          33.9821   3568.2227    220.8706
          3     154.6408    237.1694   3698.3284         154.6436    237.1448   3705.8907
          (    3505.9516    696.2816      0.4237 ) (    3513.4784    696.2790      0.4238 )
   36     1    3258.8002     49.9513    153.2275        3266.3217     49.9989    153.2227
          2      33.9357   3560.7262    220.8815          33.9821   3568.2227    220.8706
          3     154.6408    237.1694   3698.3284         154.6436    237.1448   3705.8907
          (    3505.9516    696.2816      0.4237 ) (    3513.4784    696.2790      0.4238 )
   37     1    3248.8332     64.3567     54.1071        3256.3546     64.4043     54.1022
          2      86.8576   3635.8733   -294.8775          86.9040   3643.3698   -294.8885
          3      53.9696   -298.6930   3647.7013          53.9724   -298.7176   3655.2636
          (    3510.8026    745.8847      0.4440 ) (    3518.3293    745.9456      0.4439 )
   38     1    3248.8332     64.3567     54.1071        3256.3546     64.4043     54.1022
          2      86.8576   3635.8733   -294.8775          86.9040   3643.3698   -294.8885
          3      53.9696   -298.6930   3647.7013          53.9724   -298.7176   3655.2636
          (    3510.8026    745.8847      0.4440 ) (    3518.3293    745.9456      0.4439 )
   39     1    3209.1750    -88.1286   -172.9823        3216.6964    -88.0809   -172.9872
          2     -84.9658   3345.9158     76.2014         -84.9194   3353.4123     76.1905
          3    -178.5647     98.3236   3811.2931        -178.5619     98.2990   3818.8555
          (    3455.4613    738.4257      0.4529 ) (    3462.9881    738.4262      0.4530 )
   40     1    3209.1750    -88.1286   -172.9823        3216.6964    -88.0809   -172.9872
          2     -84.9658   3345.9158     76.2014         -84.9194   3353.4123     76.1905
          3    -178.5647     98.3236   3811.2931        -178.5619     98.2990   3818.8555
          (    3455.4613    738.4257      0.4529 ) (    3462.9881    738.4262      0.4530 )
```

The susceptibility's mean is -344.7. For a cell of 715.7 Å³ that is -0.800×10⁻⁶ by volume, so the sample's own field adds −(8π/3) × (-0.800) = 6.70 ppm. Atom 1's tensor without that term has the diagonal 206.71, 218.13, 276.19, whose mean is 233.68. With the term, and averaged over like atoms, F1 has 240.38 ppm. Like atoms differ by at most 0.00 ppm before they are averaged.

| Site | σ₁₁ | σ₂₂ | σ₃₃ | Isotropic |
| --- | --- | --- | --- | --- |
| F1 | 191.7 | 206.3 | 323.1 | 240.4 |
| F2 | 178.0 | 201.7 | 313.7 | 231.2 |
| F3 | 199.3 | 232.1 | 333.4 | 254.9 |
| F4 | 188.9 | 200.7 | 323.5 | 237.7 |
| F5 | 111.3 | 171.7 | 234.6 | 172.5 |
| F6 | 103.3 | 188.6 | 284.4 | 192.1 |
| F7 | 202.4 | 206.1 | 334.4 | 247.6 |
| F8 | 191.5 | 200.6 | 339.9 | 244.0 |
| F9 | 130.7 | 171.5 | 243.4 | 181.8 |
| F10 | 112.5 | 192.0 | 291.5 | 198.6 |
| F11 | 196.7 | 219.3 | 340.1 | 252.0 |
| F12 | 154.8 | 201.2 | 312.2 | 222.7 |
| K1 | 1203.0 | 1208.0 | 1229.1 | 1213.4 |
| K2 | 1198.0 | 1200.9 | 1214.2 | 1204.4 |
| K3 | 1185.6 | 1201.1 | 1208.9 | 1198.5 |
| K4 | 1188.6 | 1205.3 | 1213.3 | 1202.4 |
| Sn1 | 3214.2 | 3414.0 | 3974.9 | 3534.4 |
| Sn2 | 3213.7 | 3414.3 | 3910.0 | 3512.7 |
| Sn3 | 3199.7 | 3407.1 | 3945.7 | 3517.5 |
| Sn4 | 3148.7 | 3350.7 | 3887.1 | 3462.2 |

The coarser mesh makes the crystal repeat after at least 15.9 Å, with 8 k-points. On it r²SCAN-L's least direct gap is 3.61 eV. VASP's susceptibility, in 10⁻⁶ cm³ per mole of cells, and its tensors, in ppm, are:

```
Approximate magnetic susceptibility, vGv (10^-6 cm^3/mole)
     1       -346.856117         -2.655413         -0.372477
     2         -2.346533       -344.844325          1.762062
     3         -0.394925          1.593072       -346.927609

CSA tensor (J. Mason, Solid State Nucl. Magn. Reson. 2, 285 (1993))
  for chemical shielding  (including the isotropic core contribution)
  BDIR labels direction of applied magnetic field (i.e. B0)
  For BDIR==1, B0 along x-axis, etc.
  Induced field listed along cartesian directions for each BDIR
 ------------------------------------------------------------------------------------------
                 EXCLUDING G=0 CONTRIBUTION              INCLUDING G=0 CONTRIBUTION
 ------------------------------------------------------------------------------------------
  ion  BDIR            X           Y           Z                X           Y           Z
          (   iso_shield        span        skew ) (   iso_shield        span        skew )
 ------------------------------------------------------------------------------------------
    1     1     206.5632    -12.2826    -23.2950         214.0990    -12.2332    -23.3056
          2     -19.1412    215.5759     54.7103         -19.0989    223.1052     54.6891
          3     -23.5384     59.0273    275.0158         -23.5443     58.9972    282.6154
          (     232.3850    135.6287      0.7286 ) (     239.9399    135.6017      0.7291 )
    2     1     206.5632    -12.2826    -23.2950         214.0990    -12.2332    -23.3056
          2     -19.1412    215.5759     54.7103         -19.0989    223.1052     54.6891
          3     -23.5384     59.0273    275.0158         -23.5443     58.9972    282.6154
          (     232.3850    135.6287      0.7286 ) (     239.9399    135.6017      0.7291 )
    3     1     201.7663     28.0014     -8.7619         209.3021     28.0508     -8.7725
          2      24.1336    294.0435    -25.3449          24.1760    301.5728    -25.3661
          3      -8.5017    -26.9762    170.9958          -8.5076    -27.0063    178.5953
          (     222.2685    141.1569      0.5795 ) (     229.8234    141.1341      0.5805 )
    4     1     201.7663     28.0014     -8.7619         209.3021     28.0508     -8.7725
          2      24.1336    294.0435    -25.3449          24.1760    301.5728    -25.3661
          3      -8.5017    -26.9762    170.9958          -8.5076    -27.0063    178.5953
          (     222.2685    141.1569      0.5795 ) (     229.8234    141.1341      0.5805 )
    5     1     223.5402     -3.0358      7.4421         231.0760     -2.9864      7.4315
          2      -3.8050    316.3781     34.4106          -3.7626    323.9075     34.3894
          3       3.6077     36.9645    200.4399           3.6018     36.9344    208.0394
          (     246.7861    137.3157      0.4837 ) (     254.3410    137.2227      0.4845 )
    6     1     223.5402     -3.0358      7.4421         231.0760     -2.9864      7.4315
          2      -3.8050    316.3781     34.4106          -3.7626    323.9075     34.3894
          3       3.6077     36.9645    200.4399           3.6018     36.9344    208.0394
          (     246.7861    137.3157      0.4837 ) (     254.3410    137.2227      0.4845 )
    7     1     204.2844     -5.7831     49.0194         211.8202     -5.7338     49.0088
          2      -2.7466    187.4655     -0.8919          -2.7042    194.9949     -0.9131
          3      45.2999      5.1844    297.4289          45.2939      5.1543    305.0284
          (     229.7263    136.0931      0.8537 ) (     237.2811    136.0839      0.8553 )
    8     1     204.2844     -5.7831     49.0194         211.8202     -5.7338     49.0088
          2      -2.7466    187.4655     -0.8919          -2.7042    194.9949     -0.9131
          3      45.2999      5.1844    297.4289          45.2939      5.1543    305.0284
          (     229.7263    136.0931      0.8537 ) (     237.2811    136.0839      0.8553 )
    9     1     217.7082     -2.4552    -21.7095         225.2439     -2.4058    -21.7201
          2       1.8918     88.7387      5.0194           1.9342     96.2681      4.9982
          3     -28.1699     28.4537    167.9195         -28.1759     28.4236    175.5190
          (     158.1221    143.2063     -0.0564 ) (     165.6770    143.2133     -0.0569 )
   10     1     217.7082     -2.4552    -21.7095         225.2439     -2.4058    -21.7201
          2       1.8918     88.7387      5.0194           1.9342     96.2681      4.9982
          3     -28.1699     28.4537    167.9195         -28.1759     28.4236    175.5190
          (     158.1221    143.2063     -0.0564 ) (     165.6770    143.2133     -0.0569 )
   11     1     270.8730    -23.0300      4.8962         278.4087    -22.9806      4.8855
          2     -30.9742    177.0167    -21.0639         -30.9318    184.5461    -21.0851
          3       0.8730    -20.9732     83.7631           0.8671    -21.0033     91.3626
          (     177.2176    199.2392      0.0483 ) (     184.7725    199.1655      0.0481 )
   12     1     270.8730    -23.0300      4.8962         278.4087    -22.9806      4.8855
          2     -30.9742    177.0167    -21.0639         -30.9318    184.5461    -21.0851
          3       0.8730    -20.9732     83.7631           0.8671    -21.0033     91.3626
          (     177.2176    199.2392      0.0483 ) (     184.7725    199.1655      0.0481 )
   13     1     212.9358     42.6205     -4.6343         220.4715     42.6699     -4.6450
          2      44.3907    308.5678    -15.5721          44.4331    316.0971    -15.5933
          3      -8.4640    -13.6907    196.7154          -8.4699    -13.7208    204.3149
          (     239.4063    132.9949      0.9680 ) (     246.9612    132.9827      0.9689 )
   14     1     212.9358     42.6205     -4.6343         220.4715     42.6699     -4.6450
          2      44.3907    308.5678    -15.5721          44.4331    316.0971    -15.5933
          3      -8.4640    -13.6907    196.7154          -8.4699    -13.7208    204.3149
          (     239.4063    132.9949      0.9680 ) (     246.9612    132.9827      0.9689 )
   15     1     200.0170     -2.9874     31.8470         207.5527     -2.9381     31.8364
          2      -2.0813    191.2330    -25.2035          -2.0389    198.7623    -25.2247
          3      32.6665    -26.3932    320.3115          32.6605    -26.4233    327.9110
          (     237.1872    148.4085      0.8758 ) (     244.7420    148.5110      0.8747 )
   16     1     200.0170     -2.9874     31.8470         207.5527     -2.9381     31.8364
          2      -2.0813    191.2330    -25.2035          -2.0389    198.7623    -25.2247
          3      32.6665    -26.3932    320.3115          32.6605    -26.4233    327.9110
          (     237.1872    148.4085      0.8758 ) (     244.7420    148.5110      0.8747 )
   17     1     220.4615     19.5334     23.4435         227.9973     19.5827     23.4329
          2      21.6929    144.7056     28.7282          21.7353    152.2349     28.7070
          3      21.9071     23.5902    161.3927          21.9012     23.5601    168.9923
          (     175.5200    111.5381      0.3068 ) (     183.0748    111.5225      0.3074 )
   18     1     220.4615     19.5334     23.4435         227.9973     19.5827     23.4329
          2      21.6929    144.7056     28.7282          21.7353    152.2349     28.7070
          3      21.9071     23.5902    161.3927          21.9012     23.5601    168.9923
          (     175.5200    111.5381      0.3068 ) (     183.0748    111.5225      0.3074 )
   19     1     276.6326    -29.8095     -2.9358         284.1683    -29.7601     -2.9464
          2     -25.1337    193.3875      0.9234         -25.0913    200.9168      0.9022
          3       4.3696      5.3098    107.6438           4.3636      5.2797    115.2433
          (     192.5546    177.3690      0.1232 ) (     200.1095    177.2773      0.1233 )
   20     1     276.6326    -29.8095     -2.9358         284.1683    -29.7601     -2.9464
          2     -25.1337    193.3875      0.9234         -25.0913    200.9168      0.9022
          3       4.3696      5.3098    107.6438           4.3636      5.2797    115.2433
          (     192.5546    177.3690      0.1232 ) (     200.1095    177.2773      0.1233 )
   21     1     198.9572     -2.8864    -14.6891         206.4929     -2.8371    -14.6997
          2      -6.3156    230.0293    -49.1771          -6.2733    237.5586    -49.1983
          3     -13.7282    -53.1277    307.0889         -13.7342    -53.1578    314.6884
          (     245.3585    143.0427      0.6950 ) (     252.9133    143.0876      0.6962 )
   22     1     198.9572     -2.8864    -14.6891         206.4929     -2.8371    -14.6997
          2      -6.3156    230.0293    -49.1771          -6.2733    237.5586    -49.1983
          3     -13.7282    -53.1277    307.0889         -13.7342    -53.1578    314.6884
          (     245.3585    143.0427      0.6950 ) (     252.9133    143.0876      0.6962 )
   23     1     186.1225    -54.6082    -36.5867         193.6582    -54.5589    -36.5973
          2     -51.0710    233.1100     41.7216         -51.0286    240.6393     41.7004
          3     -46.2444     32.4811    227.1157         -46.2503     32.4510    234.7152
          (     215.4494    157.1051      0.4226 ) (     223.0042    157.0513      0.4220 )
   24     1     186.1225    -54.6082    -36.5867         193.6582    -54.5589    -36.5973
          2     -51.0710    233.1100     41.7216         -51.0286    240.6393     41.7004
          3     -46.2444     32.4811    227.1157         -46.2503     32.4510    234.7152
          (     215.4494    157.1051      0.4226 ) (     223.0042    157.0513      0.4220 )
   25     1    1200.9289      1.9878     -3.2623        1208.4646      2.0371     -3.2729
          2       2.3310   1221.4169     -3.7138           2.3734   1228.9462     -3.7350
          3      -0.9824     -5.2975   1197.8302          -0.9884     -5.3276   1205.4297
          (    1206.7253     26.2032      0.6215 ) (    1214.2802     26.1730      0.6250 )
   26     1    1200.9289      1.9878     -3.2623        1208.4646      2.0371     -3.2729
          2       2.3310   1221.4169     -3.7138           2.3734   1228.9462     -3.7350
          3      -0.9824     -5.2975   1197.8302          -0.9884     -5.3276   1205.4297
          (    1206.7253     26.2032      0.6215 ) (    1214.2802     26.1730      0.6250 )
   27     1    1194.4886     -3.4488      5.8475        1202.0243     -3.3994      5.8369
          2      -5.0441   1198.5581     -6.1931          -5.0017   1206.0874     -6.2143
          3       3.8598     -3.7858   1200.1431           3.8539     -3.8159   1207.7426
          (    1197.7299     16.2690      0.6325 ) (    1205.2848     16.2477      0.6373 )
   28     1    1194.4886     -3.4488      5.8475        1202.0243     -3.3994      5.8369
          2      -5.0441   1198.5581     -6.1931          -5.0017   1206.0874     -6.2143
          3       3.8598     -3.7858   1200.1431           3.8539     -3.8159   1207.7426
          (    1197.7299     16.2690      0.6325 ) (    1205.2848     16.2477      0.6373 )
   29     1    1179.9196      1.9136     -3.5525        1187.4553      1.9630     -3.5631
          2       4.3570   1195.5597     -2.7189           4.3994   1203.0890     -2.7401
          3      -2.9122     -2.3588   1200.1626          -2.9181     -2.3890   1207.7622
          (    1191.8806     23.1412     -0.3492 ) (    1199.4355     23.2344     -0.3446 )
   30     1    1179.9196      1.9136     -3.5525        1187.4553      1.9630     -3.5631
          2       4.3570   1195.5597     -2.7189           4.3994   1203.0890     -2.7401
          3      -2.9122     -2.3588   1200.1626          -2.9181     -2.3890   1207.7622
          (    1191.8806     23.1412     -0.3492 ) (    1199.4355     23.2344     -0.3446 )
   31     1    1190.2893      2.7811      8.1689        1197.8250      2.8305      8.1583
          2       2.6038   1204.7019     -3.7112           2.6462   1212.2312     -3.7324
          3       7.2849     -6.3997   1192.4122           7.2790     -6.4298   1200.0117
          (    1195.8011     24.2539     -0.3497 ) (    1203.3560     24.2599     -0.3506 )
   32     1    1190.2893      2.7811      8.1689        1197.8250      2.8305      8.1583
          2       2.6038   1204.7019     -3.7112           2.6462   1212.2312     -3.7324
          3       7.2849     -6.3997   1192.4122           7.2790     -6.4298   1200.0117
          (    1195.8011     24.2539     -0.3497 ) (    1203.3560     24.2599     -0.3506 )
   33     1    3243.3497     13.1492    -74.0547        3250.8854     13.1986    -74.0653
          2      26.9619   3847.0413    241.3610          27.0043   3854.5707    241.3398
          3     -73.7779    243.8595   3478.3758         -73.7838    243.8294   3485.9753
          (    3522.9223    761.7694      0.5033 ) (    3530.4771    761.7619      0.5031 )
   34     1    3243.3497     13.1492    -74.0547        3250.8854     13.1986    -74.0653
          2      26.9619   3847.0413    241.3610          27.0043   3854.5707    241.3398
          3     -73.7779    243.8595   3478.3758         -73.7838    243.8294   3485.9753
          (    3522.9223    761.7694      0.5033 ) (    3530.4771    761.7619      0.5031 )
   35     1    3258.4999     49.5164    153.0342        3266.0356     49.5657    153.0236
          2      36.5185   3554.5300    224.1571          36.5609   3562.0593    224.1359
          3     152.1679    245.1444   3691.9509         152.1620    245.1143   3699.5504
          (    3501.6603    695.5743      0.4540 ) (    3509.2151    695.5726      0.4540 )
   36     1    3258.4999     49.5164    153.0342        3266.0356     49.5657    153.0236
          2      36.5185   3554.5300    224.1571          36.5609   3562.0593    224.1359
          3     152.1679    245.1444   3691.9509         152.1620    245.1143   3699.5504
          (    3501.6603    695.5743      0.4540 ) (    3509.2151    695.5726      0.4540 )
   37     1    3248.5732     63.9426     53.4736        3256.1089     63.9920     53.4630
          2      87.9644   3635.8387   -294.4984          88.0068   3643.3680   -294.5196
          3      53.8275   -299.0436   3646.8746          53.8216   -299.0737   3654.4741
          (    3510.4288    745.7438      0.4442 ) (    3517.9837    745.8251      0.4441 )
   38     1    3248.5732     63.9426     53.4736        3256.1089     63.9920     53.4630
          2      87.9644   3635.8387   -294.4984          88.0068   3643.3680   -294.5196
          3      53.8275   -299.0436   3646.8746          53.8216   -299.0737   3654.4741
          (    3510.4288    745.7438      0.4442 ) (    3517.9837    745.8251      0.4441 )
   39     1    3209.2238    -88.8887   -172.4283        3216.7595    -88.8393   -172.4390
          2     -85.0283   3345.9306     75.8722         -84.9859   3353.4599     75.8510
          3    -178.2868     97.1210   3810.2815        -178.2928     97.0909   3817.8810
          (    3455.1453    737.2515      0.4500 ) (    3462.7001    737.2756      0.4501 )
   40     1    3209.2238    -88.8887   -172.4283        3216.7595    -88.8393   -172.4390
          2     -85.0283   3345.9306     75.8722         -84.9859   3353.4599     75.8510
          3    -178.2868     97.1210   3810.2815        -178.2928     97.0909   3817.8810
          (    3455.1453    737.2515      0.4500 ) (    3462.7001    737.2756      0.4501 )
```

The susceptibility's mean is -346.2. For a cell of 715.7 Å³ that is -0.803×10⁻⁶ by volume, so the sample's own field adds −(8π/3) × (-0.803) = 6.73 ppm. Atom 1's tensor without that term has the diagonal 206.56, 215.58, 275.02, whose mean is 232.38. With the term, and averaged over like atoms, F1 has 239.11 ppm. Like atoms differ by at most 0.00 ppm before they are averaged.

| Site | σ₁₁ | σ₂₂ | σ₃₃ | Isotropic |
| --- | --- | --- | --- | --- |
| F1 | 187.8 | 206.2 | 323.4 | 239.1 |
| F2 | 172.1 | 201.7 | 313.2 | 229.0 |
| F3 | 196.0 | 231.4 | 333.2 | 253.5 |
| F4 | 187.8 | 197.7 | 323.9 | 236.5 |
| F5 | 91.9 | 167.6 | 235.1 | 164.9 |
| F6 | 85.9 | 180.8 | 285.2 | 183.9 |
| F7 | 201.1 | 203.2 | 334.1 | 246.1 |
| F8 | 191.3 | 200.6 | 339.8 | 243.9 |
| F9 | 132.2 | 170.8 | 243.8 | 182.2 |
| F10 | 114.3 | 192.0 | 291.6 | 199.3 |
| F11 | 197.2 | 218.9 | 340.2 | 252.1 |
| F12 | 154.7 | 200.1 | 311.7 | 222.2 |
| K1 | 1203.1 | 1208.0 | 1229.3 | 1213.5 |
| K2 | 1198.1 | 1201.0 | 1214.3 | 1204.5 |
| K3 | 1185.7 | 1201.3 | 1208.9 | 1198.6 |
| K4 | 1189.0 | 1205.4 | 1213.2 | 1202.5 |
| Sn1 | 3212.7 | 3401.9 | 3974.4 | 3529.7 |
| Sn2 | 3213.3 | 3403.1 | 3908.8 | 3508.4 |
| Sn3 | 3199.5 | 3406.8 | 3945.3 | 3517.2 |
| Sn4 | 3148.6 | 3351.3 | 3885.8 | 3461.9 |

| Site | Atoms | Isotropic shielding (ppm) | Span (ppm) | Skew |
| --- | --- | --- | --- | --- |
| F1 | 2 | 240.4 ± 1.3 | 131.4 ± 4.2 | +0.78 |
| F2 | 2 | 231.2 ± 2.2 | 135.7 ± 5.5 | +0.65 |
| F3 | 2 | 254.9 ± 1.4 | 134.1 ± 3.2 | +0.51 |
| F4 | 2 | 237.7 ± 1.2 | 134.6 ± 1.5 | +0.83 |
| F5 | 2 | 172.5 ± 7.7 | 123.3 ± 20.0 | +0.02 |
| F6 | 2 | 192.1 ± 8.2 | 181.2 ± 18.1 | +0.06 |
| F7 | 2 | 247.6 ± 1.5 | 132.0 ± 1.0 | +0.94 |
| F8 | 2 | 244.0 ± 0.1 | 148.4 ± 0.1 | +0.88 |
| F9 | 2 | 181.8 ± 0.4 | 112.7 ± 1.2 | +0.28 |
| F10 | 2 | 198.6 ± 0.6 | 179.0 ± 1.7 | +0.11 |
| F11 | 2 | 252.0 ± <0.1 | 143.4 ± 0.3 | +0.69 |
| F12 | 2 | 222.7 ± 0.5 | 157.4 ± 0.4 | +0.41 |
| K1 | 2 | 1213.4 ± 0.1 | 26.1 ± 0.1 | +0.62 |
| K2 | 2 | 1204.4 ± 0.1 | 16.2 ± <0.1 | +0.64 |
| K3 | 2 | 1198.5 ± 0.1 | 23.3 ± 0.1 | -0.33 |
| K4 | 2 | 1202.4 ± 0.1 | 24.6 ± 0.4 | -0.35 |
| Sn1 | 2 | 3534.4 ± 4.7 | 760.7 ± 1.0 | +0.47 |
| Sn2 | 2 | 3512.7 ± 4.3 | 696.3 ± 0.7 | +0.42 |
| Sn3 | 2 | 3517.5 ± 0.3 | 745.9 ± 0.1 | +0.44 |
| Sn4 | 2 | 3462.2 ± 0.3 | 738.4 ± 1.2 | +0.45 |

### KMgF3, a competing phase

Within 0.02 Å its space group is Pm-3m, and its cell of 5 atoms has these vectors in Å, which fix x, y and z: a₁ = (3.9549, 0.0000, 0.0000); a₂ = (0.0000, 3.9549, 0.0000); a₃ = (0.0000, 0.0000, 3.9549). Each atom's number in VASP's tables for this cell (a supercell has its own), its site and its fractional coordinates are:

```
  1 F1    0.00000 0.50000 0.00000
  2 F1    0.00000 0.00000 0.50000
  3 F1    0.50000 0.00000 0.00000
  4 Mg1   0.00000 0.00000 0.00000
  5 K1    0.50000 0.50000 0.50000
```

| Site | Atoms in the cell | Neighbours (within 1.2 times either atom's nearest, as they are or scaled by covalent radii, with no atom but hydrogen between; a cation among anions lists only those) |
| --- | --- | --- |
| F1 | 3 | 2 Mg at 1.98 Å; 4 K at 2.80 Å |
| Mg1 | 1 | 6 F at 1.98 Å |
| K1 | 1 | 12 F at 2.80 Å |

The main mesh makes the crystal repeat after at least 23.7 Å, with 216 k-points. On it r²SCAN-L's least direct gap is 8.67 eV. VASP's susceptibility, in 10⁻⁶ cm³ per mole of cells, and its tensors, in ppm, are:

```
Approximate magnetic susceptibility, vGv (10^-6 cm^3/mole)
     1        -38.279951          0.000000          0.000000
     2         -0.000000        -38.279951         -0.000000
     3          0.000000         -0.000000        -38.279951

CSA tensor (J. Mason, Solid State Nucl. Magn. Reson. 2, 285 (1993))
  for chemical shielding  (including the isotropic core contribution)
  BDIR labels direction of applied magnetic field (i.e. B0)
  For BDIR==1, B0 along x-axis, etc.
  Induced field listed along cartesian directions for each BDIR
 ------------------------------------------------------------------------------------------
                 EXCLUDING G=0 CONTRIBUTION              INCLUDING G=0 CONTRIBUTION
 ------------------------------------------------------------------------------------------
  ion  BDIR            X           Y           Z                X           Y           Z
          (   iso_shield        span        skew ) (   iso_shield        span        skew )
 ------------------------------------------------------------------------------------------
    1     1     343.5550      0.0000      0.0000         351.8045      0.0000      0.0000
          2       0.0000    345.0838      0.0000           0.0000    353.3334      0.0000
          3      -0.0000      0.0000    343.5550          -0.0000      0.0000    351.8045
          (     344.0646      1.5289      1.0000 ) (     352.3141      1.5289      1.0000 )
    2     1     343.5550     -0.0000     -0.0000         351.8045     -0.0000     -0.0000
          2      -0.0000    343.5550     -0.0000          -0.0000    351.8045     -0.0000
          3      -0.0000      0.0000    345.0838          -0.0000     -0.0000    353.3334
          (     344.0646      1.5289      1.0000 ) (     352.3141      1.5289      1.0000 )
    3     1     345.0838     -0.0000      0.0000         353.3334     -0.0000      0.0000
          2       0.0000    343.5550      0.0000           0.0000    351.8045      0.0000
          3       0.0000     -0.0000    343.5550           0.0000     -0.0000    351.8045
          (     344.0646      1.5289      1.0000 ) (     352.3141      1.5289      1.0000 )
    4     1     563.8256     -0.0000     -0.0000         572.0752     -0.0000     -0.0000
          2      -0.0000    563.8256     -0.0000          -0.0000    572.0752     -0.0000
          3       0.0000     -0.0000    563.8256           0.0000     -0.0000    572.0752
          (     563.8256      0.0000      0.0000 ) (     572.0752      0.0000      0.0000 )
    5     1    1195.6728     -0.0000      0.0000        1203.9223     -0.0000      0.0000
          2       0.0000   1195.6728      0.0000           0.0000   1203.9223      0.0000
          3       0.0000     -0.0000   1195.6728           0.0000     -0.0000   1203.9223
          (    1195.6728      0.0000      0.0000 ) (    1203.9223      0.0000      0.0000 )
```

The susceptibility's mean is -38.3. For a cell of 61.9 Å³ that is -1.028×10⁻⁶ by volume, so the sample's own field adds −(8π/3) × (-1.028) = 8.61 ppm. Atom 1's tensor without that term has the diagonal 343.56, 345.08, 343.56, whose mean is 344.06. With the term, and averaged over like atoms, F1 has 352.67 ppm. Like atoms differ by at most 0.00 ppm before they are averaged.

| Site | σ₁₁ | σ₂₂ | σ₃₃ | Isotropic |
| --- | --- | --- | --- | --- |
| F1 | 352.2 | 352.2 | 353.7 | 352.7 |
| Mg1 | 572.4 | 572.4 | 572.4 | 572.4 |
| K1 | 1204.3 | 1204.3 | 1204.3 | 1204.3 |

The coarser mesh makes the crystal repeat after at least 19.8 Å, with 125 k-points. On it r²SCAN-L's least direct gap is 8.82 eV. VASP's susceptibility, in 10⁻⁶ cm³ per mole of cells, and its tensors, in ppm, are:

```
Approximate magnetic susceptibility, vGv (10^-6 cm^3/mole)
     1        -37.979703         -0.000000         -0.000000
     2         -0.000000        -37.979703         -0.000000
     3          0.000000          0.000000        -37.979703

CSA tensor (J. Mason, Solid State Nucl. Magn. Reson. 2, 285 (1993))
  for chemical shielding  (including the isotropic core contribution)
  BDIR labels direction of applied magnetic field (i.e. B0)
  For BDIR==1, B0 along x-axis, etc.
  Induced field listed along cartesian directions for each BDIR
 ------------------------------------------------------------------------------------------
                 EXCLUDING G=0 CONTRIBUTION              INCLUDING G=0 CONTRIBUTION
 ------------------------------------------------------------------------------------------
  ion  BDIR            X           Y           Z                X           Y           Z
          (   iso_shield        span        skew ) (   iso_shield        span        skew )
 ------------------------------------------------------------------------------------------
    1     1     343.5449     -0.0000     -0.0000         351.7653     -0.0000     -0.0000
          2      -0.0000    345.0644     -0.0000          -0.0000    353.2848     -0.0000
          3       0.0000      0.0000    343.5449           0.0000      0.0000    351.7653
          (     344.0514      1.5195      1.0000 ) (     352.2718      1.5195      1.0000 )
    2     1     343.5449      0.0000     -0.0000         351.7653      0.0000     -0.0000
          2       0.0000    343.5449     -0.0000           0.0000    351.7653     -0.0000
          3      -0.0000      0.0000    345.0644          -0.0000      0.0000    353.2848
          (     344.0514      1.5195      1.0000 ) (     352.2718      1.5195      1.0000 )
    3     1     345.0644     -0.0000     -0.0000         353.2848     -0.0000     -0.0000
          2       0.0000    343.5449     -0.0000           0.0000    351.7653     -0.0000
          3       0.0000      0.0000    343.5449           0.0000      0.0000    351.7653
          (     344.0514      1.5195      1.0000 ) (     352.2718      1.5195      1.0000 )
    4     1     563.7788     -0.0000      0.0000         571.9992     -0.0000      0.0000
          2      -0.0000    563.7788     -0.0000          -0.0000    571.9992     -0.0000
          3      -0.0000     -0.0000    563.7788          -0.0000     -0.0000    571.9992
          (     563.7788      0.0000      0.0000 ) (     571.9992      0.0000      0.0000 )
    5     1    1195.6865      0.0000     -0.0000        1203.9068      0.0000     -0.0000
          2       0.0000   1195.6865      0.0000           0.0000   1203.9068      0.0000
          3       0.0000      0.0000   1195.6865           0.0000      0.0000   1203.9068
          (    1195.6865      0.0000      0.0000 ) (    1203.9068      0.0000      0.0000 )
```

The susceptibility's mean is -38.0. For a cell of 61.9 Å³ that is -1.020×10⁻⁶ by volume, so the sample's own field adds −(8π/3) × (-1.020) = 8.54 ppm. Atom 1's tensor without that term has the diagonal 343.54, 345.06, 343.54, whose mean is 344.05. With the term, and averaged over like atoms, F1 has 352.59 ppm. Like atoms differ by at most 0.00 ppm before they are averaged.

| Site | σ₁₁ | σ₂₂ | σ₃₃ | Isotropic |
| --- | --- | --- | --- | --- |
| F1 | 352.1 | 352.1 | 353.6 | 352.6 |
| Mg1 | 572.3 | 572.3 | 572.3 | 572.3 |
| K1 | 1204.2 | 1204.2 | 1204.2 | 1204.2 |

| Site | Atoms | Isotropic shielding (ppm) | Span (ppm) | Skew |
| --- | --- | --- | --- | --- |
| F1 | 3 | 352.7 ± 0.1 | 1.5 ± <0.1 | +1.00 |
| Mg1 | 1 | 572.4 ± 0.1 | 0.0 ± <0.1 | none |
| K1 | 1 | 1204.3 ± 0.1 | 0.0 ± <0.1 | none |

### KZnF3, a competing phase

Within 0.02 Å its space group is Pm-3m, and its cell of 5 atoms has these vectors in Å, which fix x, y and z: a₁ = (4.0309, 0.0000, 0.0000); a₂ = (0.0000, 4.0309, 0.0000); a₃ = (0.0000, 0.0000, 4.0309). Each atom's number in VASP's tables for this cell (a supercell has its own), its site and its fractional coordinates are:

```
  1 F1    0.50000 0.00000 0.00000
  2 F1    0.00000 0.50000 0.00000
  3 F1    0.00000 0.00000 0.50000
  4 K1    0.50000 0.50000 0.50000
  5 Zn1   0.00000 0.00000 0.00000
```

| Site | Atoms in the cell | Neighbours (within 1.2 times either atom's nearest, as they are or scaled by covalent radii, with no atom but hydrogen between; a cation among anions lists only those) |
| --- | --- | --- |
| F1 | 3 | 2 Zn at 2.02 Å; 4 K at 2.85 Å |
| K1 | 1 | 12 F at 2.85 Å |
| Zn1 | 1 | 6 F at 2.02 Å |

The main mesh makes the crystal repeat after at least 28.2 Å, with 343 k-points. On it r²SCAN-L's least direct gap is 6.35 eV. VASP's susceptibility, in 10⁻⁶ cm³ per mole of cells, and its tensors, in ppm, are:

```
Approximate magnetic susceptibility, vGv (10^-6 cm^3/mole)
     1        -39.248915          0.000000         -0.000000
     2          0.000000        -39.248915          0.000000
     3          0.000000          0.000000        -39.248915

CSA tensor (J. Mason, Solid State Nucl. Magn. Reson. 2, 285 (1993))
  for chemical shielding  (including the isotropic core contribution)
  BDIR labels direction of applied magnetic field (i.e. B0)
  For BDIR==1, B0 along x-axis, etc.
  Induced field listed along cartesian directions for each BDIR
 ------------------------------------------------------------------------------------------
                 EXCLUDING G=0 CONTRIBUTION              INCLUDING G=0 CONTRIBUTION
 ------------------------------------------------------------------------------------------
  ion  BDIR            X           Y           Z                X           Y           Z
          (   iso_shield        span        skew ) (   iso_shield        span        skew )
 ------------------------------------------------------------------------------------------
    1     1     358.4745      0.0000      0.0000         367.4233      0.0000      0.0000
          2       0.0000    333.4339      0.0000           0.0000    342.3827      0.0000
          3       0.0000      0.0000    333.4339           0.0000      0.0000    342.3827
          (     341.7808     25.0406      1.0000 ) (     350.7296     25.0406      1.0000 )
    2     1     333.4339      0.0000      0.0000         342.3827      0.0000      0.0000
          2      -0.0000    358.4745     -0.0000          -0.0000    367.4233     -0.0000
          3      -0.0000      0.0000    333.4339          -0.0000      0.0000    342.3827
          (     341.7808     25.0406      1.0000 ) (     350.7296     25.0406      1.0000 )
    3     1     333.4339      0.0000     -0.0000         342.3827      0.0000     -0.0000
          2       0.0000    333.4339      0.0000           0.0000    342.3827      0.0000
          3      -0.0000      0.0000    358.4745          -0.0000      0.0000    367.4233
          (     341.7808     25.0406      1.0000 ) (     350.7296     25.0406      1.0000 )
    4     1    1208.3540      0.0000     -0.0000        1217.3028      0.0000     -0.0000
          2       0.0000   1208.3540      0.0000           0.0000   1217.3028      0.0000
          3       0.0000      0.0000   1208.3540           0.0000      0.0000   1217.3028
          (    1208.3540      0.0000      0.0000 ) (    1217.3028      0.0000      0.0000 )
    5     1    1820.4733      0.0000     -0.0000        1829.4222      0.0000     -0.0000
          2      -0.0000   1820.4733     -0.0000          -0.0000   1829.4222     -0.0000
          3       0.0000      0.0000   1820.4733           0.0000      0.0000   1829.4222
          (    1820.4733      0.0000      0.0000 ) (    1829.4222      0.0000      0.0000 )
```

The susceptibility's mean is -39.2. For a cell of 65.5 Å³ that is -0.995×10⁻⁶ by volume, so the sample's own field adds −(8π/3) × (-0.995) = 8.34 ppm. Atom 1's tensor without that term has the diagonal 358.47, 333.43, 333.43, whose mean is 341.78. With the term, and averaged over like atoms, F1 has 350.12 ppm. Like atoms differ by at most 0.00 ppm before they are averaged.

| Site | σ₁₁ | σ₂₂ | σ₃₃ | Isotropic |
| --- | --- | --- | --- | --- |
| F1 | 341.8 | 341.8 | 366.8 | 350.1 |
| K1 | 1216.7 | 1216.7 | 1216.7 | 1216.7 |
| Zn1 | 1828.8 | 1828.8 | 1828.8 | 1828.8 |

The coarser mesh makes the crystal repeat after at least 20.2 Å, with 125 k-points. On it r²SCAN-L's least direct gap is 6.54 eV. VASP's susceptibility, in 10⁻⁶ cm³ per mole of cells, and its tensors, in ppm, are:

```
Approximate magnetic susceptibility, vGv (10^-6 cm^3/mole)
     1        -39.071073          0.000000         -0.000000
     2         -0.000000        -39.071073          0.000000
     3          0.000000         -0.000000        -39.071073

CSA tensor (J. Mason, Solid State Nucl. Magn. Reson. 2, 285 (1993))
  for chemical shielding  (including the isotropic core contribution)
  BDIR labels direction of applied magnetic field (i.e. B0)
  For BDIR==1, B0 along x-axis, etc.
  Induced field listed along cartesian directions for each BDIR
 ------------------------------------------------------------------------------------------
                 EXCLUDING G=0 CONTRIBUTION              INCLUDING G=0 CONTRIBUTION
 ------------------------------------------------------------------------------------------
  ion  BDIR            X           Y           Z                X           Y           Z
          (   iso_shield        span        skew ) (   iso_shield        span        skew )
 ------------------------------------------------------------------------------------------
    1     1     358.4812      0.0000      0.0000         367.3976      0.0000      0.0000
          2      -0.0000    333.4485     -0.0000          -0.0000    342.3649     -0.0000
          3       0.0000     -0.0000    333.4485           0.0000     -0.0000    342.3649
          (     341.7927     25.0327      1.0000 ) (     350.7092     25.0327      1.0000 )
    2     1     333.4485      0.0000      0.0000         342.3649      0.0000     -0.0000
          2       0.0000    358.4812      0.0000           0.0000    367.3976      0.0000
          3       0.0000     -0.0000    333.4485           0.0000     -0.0000    342.3649
          (     341.7927     25.0327      1.0000 ) (     350.7092     25.0327      1.0000 )
    3     1     333.4485     -0.0000      0.0000         342.3649     -0.0000      0.0000
          2      -0.0000    333.4485      0.0000          -0.0000    342.3649      0.0000
          3      -0.0000      0.0000    358.4812          -0.0000      0.0000    367.3976
          (     341.7927     25.0327      1.0000 ) (     350.7092     25.0327      1.0000 )
    4     1    1208.3578      0.0000     -0.0000        1217.2742      0.0000     -0.0000
          2       0.0000   1208.3578      0.0000           0.0000   1217.2742      0.0000
          3       0.0000     -0.0000   1208.3578           0.0000     -0.0000   1217.2742
          (    1208.3578      0.0000      0.0000 ) (    1217.2742      0.0000      0.0000 )
    5     1    1820.5237      0.0000      0.0000        1829.4402     -0.0000     -0.0000
          2      -0.0000   1820.5237      0.0000          -0.0000   1829.4402      0.0000
          3       0.0000      0.0000   1820.5237           0.0000      0.0000   1829.4402
          (    1820.5237      0.0000      0.0000 ) (    1829.4402      0.0000      0.0000 )
```

The susceptibility's mean is -39.1. For a cell of 65.5 Å³ that is -0.991×10⁻⁶ by volume, so the sample's own field adds −(8π/3) × (-0.991) = 8.30 ppm. Atom 1's tensor without that term has the diagonal 358.48, 333.45, 333.45, whose mean is 341.79. With the term, and averaged over like atoms, F1 has 350.09 ppm. Like atoms differ by at most 0.00 ppm before they are averaged.

| Site | σ₁₁ | σ₂₂ | σ₃₃ | Isotropic |
| --- | --- | --- | --- | --- |
| F1 | 341.7 | 341.7 | 366.8 | 350.1 |
| K1 | 1216.7 | 1216.7 | 1216.7 | 1216.7 |
| Zn1 | 1828.8 | 1828.8 | 1828.8 | 1828.8 |

| Site | Atoms | Isotropic shielding (ppm) | Span (ppm) | Skew |
| --- | --- | --- | --- | --- |
| F1 | 3 | 350.1 ± <0.1 | 25.0 ± <0.1 | +1.00 |
| K1 | 1 | 1216.7 ± <0.1 | 0.0 ± <0.1 | none |
| Zn1 | 1 | 1828.8 ± <0.1 | 0.0 ± <0.1 | none |

### Shifts

F's mean shielding in KSnF3 is 223.0 ppm, so F1 has a shift of 223.0 − (281.1) = -58.1 ppm. The others follow in the same way.

| Element | Reference | Its mean shielding (ppm) |
| --- | --- | --- |
| F | KSnF3 | 223.0 |
| Mg | KMgF3 | 572.4 |
| K | KSnF3 | 1204.7 |
| Zn | KZnF3 | 1828.8 |
| Sn | KSnF3 | 3506.7 |

| Phase | Site | Reference | Shift (ppm) |
| --- | --- | --- | --- |
| S57 | F1 | KSnF3 | -58.1 ± 0.5 |
| S57 | F2 | KSnF3 | -119.7 ± 0.5 |
| S57 | F3 | KSnF3 | -128.2 ± 4.9 |
| S57 | F4 | KSnF3 | -133.4 ± 4.2 |
| S57 | F5 | KSnF3 | -133.5 ± 1.9 |
| S57 | F6 | KSnF3 | -130.5 ± 0.2 |
| S57 | F7 | KSnF3 | -122.4 ± 1.1 |
| S57 | F8 | KSnF3 | -119.4 ± 0.5 |
| S57 | F9 | KSnF3 | -52.4 ± 0.6 |
| S57 | F10 | KSnF3 | -93.2 ± 0.9 |
| S57 | F11 | KSnF3 | -104.3 ± 1.8 |
| S57 | F12 | KSnF3 | -58.2 ± 12.5 |
| S57 | F13 | KSnF3 | -36.7 ± 1.4 |
| S57 | F14 | KSnF3 | -2.7 ± 0.9 |
| S57 | F15 | KSnF3 | -6.9 ± 4.5 |
| S57 | F16 | KSnF3 | -57.8 ± 2.5 |
| S57 | F17 | KSnF3 | +15.6 ± 0.9 |
| S57 | F18 | KSnF3 | +16.0 ± 0.4 |
| S57 | F19 | KSnF3 | +31.9 ± 1.6 |
| S57 | F20 | KSnF3 | -46.9 ± 2.1 |
| S57 | F21 | KSnF3 | -135.8 ± 1.5 |
| S57 | F22 | KSnF3 | -83.3 ± 1.0 |
| S57 | F23 | KSnF3 | -63.0 ± 5.0 |
| S57 | F24 | KSnF3 | -5.8 ± 3.8 |
| S57 | F25 | KSnF3 | -115.9 ± 1.0 |
| S57 | F26 | KSnF3 | -26.3 ± 0.3 |
| S57 | F27 | KSnF3 | -51.2 ± 3.1 |
| S57 | F28 | KSnF3 | +1.2 ± 0.1 |
| S57 | F29 | KSnF3 | -47.1 ± 1.9 |
| S57 | F30 | KSnF3 | -76.6 ± 0.9 |
| S57 | F31 | KSnF3 | -109.5 ± 0.1 |
| S57 | F32 | KSnF3 | +22.5 ± 1.7 |
| S57 | F33 | KSnF3 | -65.0 ± 4.5 |
| S57 | F34 | KSnF3 | -129.9 ± 1.2 |
| S57 | F35 | KSnF3 | -122.2 ± 4.6 |
| S57 | F36 | KSnF3 | -55.7 ± 8.4 |
| KSnF3 | F1 | KSnF3 | -17.4 ± 0.6 |
| KSnF3 | F2 | KSnF3 | -8.2 ± 0.2 |
| KSnF3 | F3 | KSnF3 | -31.9 ± 0.5 |
| KSnF3 | F4 | KSnF3 | -14.7 ± 0.7 |
| KSnF3 | F5 | KSnF3 | +50.4 ± 5.8 |
| KSnF3 | F6 | KSnF3 | +30.9 ± 6.3 |
| KSnF3 | F7 | KSnF3 | -24.7 ± 0.4 |
| KSnF3 | F8 | KSnF3 | -21.0 ± 1.8 |
| KSnF3 | F9 | KSnF3 | +41.1 ± 2.3 |
| KSnF3 | F10 | KSnF3 | +24.3 ± 2.6 |
| KSnF3 | F11 | KSnF3 | -29.1 ± 2.0 |
| KSnF3 | F12 | KSnF3 | +0.3 ± 1.4 |
| KMgF3 | F1 | KSnF3 | -129.7 ± 1.8 |
| KZnF3 | F1 | KSnF3 | -127.1 ± 1.9 |
| S57 | Mg1 | KMgF3 | -1.5 ± 0.3 |
| S57 | Mg2 | KMgF3 | +1.0 ± 3.7 |
| S57 | Mg3 | KMgF3 | +6.3 ± 0.1 |
| S57 | Mg4 | KMgF3 | -2.9 ± 1.1 |
| S57 | K1 | KSnF3 | -5.5 ± 0.3 |
| S57 | K2 | KSnF3 | +18.7 ± 0.4 |
| S57 | K3 | KSnF3 | -6.9 ± 0.2 |
| S57 | K4 | KSnF3 | -4.2 ± 0.5 |
| S57 | K5 | KSnF3 | -13.1 ± 0.4 |
| S57 | K6 | KSnF3 | -8.5 ± 0.6 |
| S57 | K7 | KSnF3 | +13.7 ± 0.3 |
| S57 | K8 | KSnF3 | +11.3 ± 0.8 |
| S57 | K9 | KSnF3 | -1.0 ± 0.1 |
| S57 | K10 | KSnF3 | -2.2 ± 0.7 |
| S57 | K11 | KSnF3 | -4.9 ± 0.1 |
| S57 | K12 | KSnF3 | -4.1 ± 0.7 |
| KSnF3 | K1 | KSnF3 | -8.7 ± <0.1 |
| KSnF3 | K2 | KSnF3 | +0.3 ± <0.1 |
| KSnF3 | K3 | KSnF3 | +6.1 ± <0.1 |
| KSnF3 | K4 | KSnF3 | +2.3 ± 0.1 |
| KMgF3 | K1 | KSnF3 | +0.4 ± 0.2 |
| KZnF3 | K1 | KSnF3 | -12.0 ± 0.1 |
| S57 | Zn1 | KZnF3 | +53.0 ± 0.7 |
| S57 | Zn2 | KZnF3 | -13.2 ± 0.6 |
| S57 | Zn3 | KZnF3 | -31.4 ± 1.3 |
| S57 | Sn1 | KSnF3 | -247.2 ± 1.8 |
| S57 | Sn2 | KSnF3 | -168.6 ± 1.8 |
| S57 | Sn3 | KSnF3 | -147.3 ± 6.0 |
| S57 | Sn4 | KSnF3 | -150.0 ± 10.6 |
| S57 | Sn5 | KSnF3 | -146.8 ± 7.6 |
| KSnF3 | Sn1 | KSnF3 | -27.7 ± 2.3 |
| KSnF3 | Sn2 | KSnF3 | -6.0 ± 1.9 |
| KSnF3 | Sn3 | KSnF3 | -10.8 ± 2.1 |
| KSnF3 | Sn4 | KSnF3 | +44.5 ± 2.1 |

### Pictures

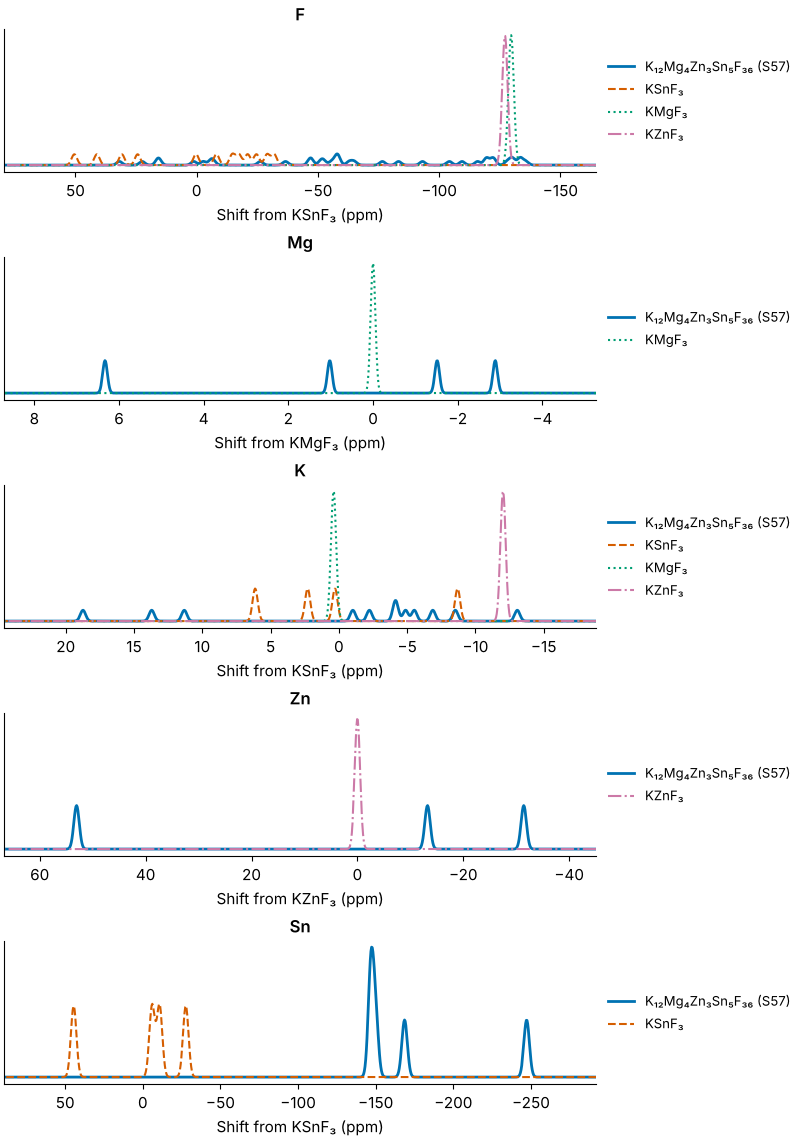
The isotropic NMR lines of K12Mg4Zn3Sn5F36 (S57) and of its competing phases, as fast spinning would leave them, in r²SCAN-L. Areas follow the numbers of atoms. The widths are only for drawing, and quadrupolar shifts and broadening are left out.

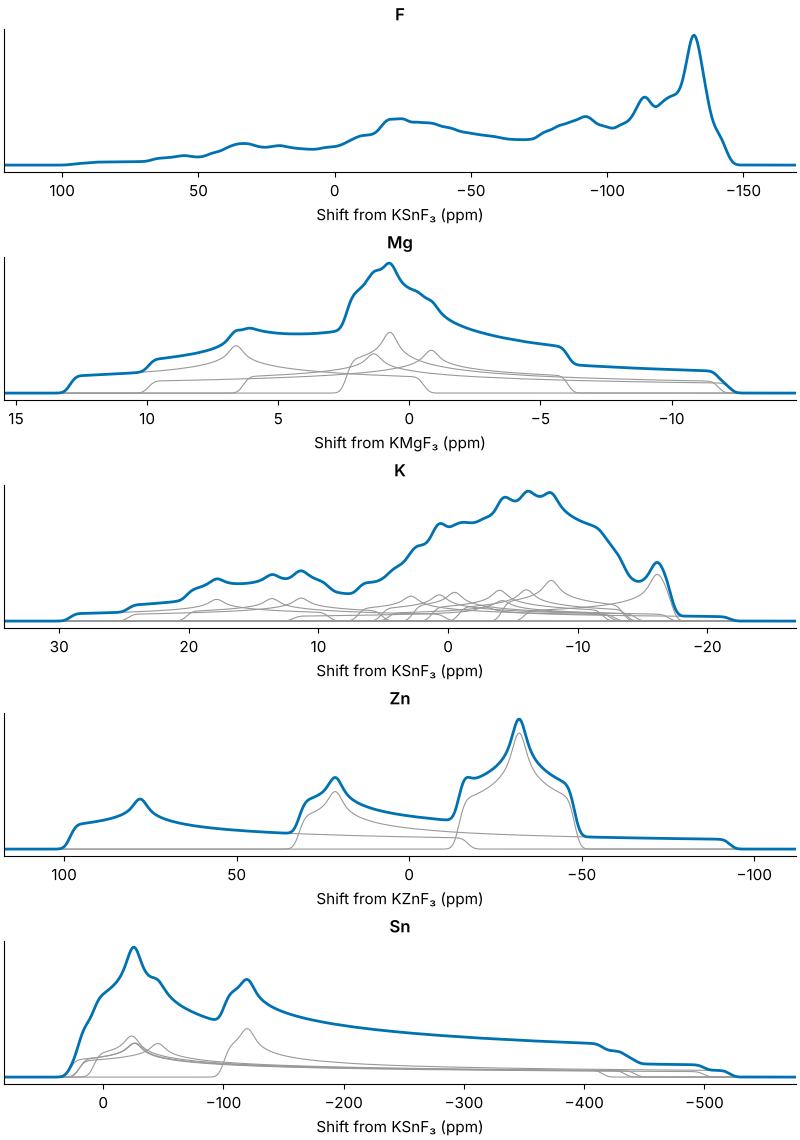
The lines of a powder of K12Mg4Zn3Sn5F36 (S57) at rest, from the shieldings' anisotropy alone. Thick lines are the sums, and thin ones single sites. Quadrupolar and dipolar broadening are left out.

### Wall times

Each is the whole time from the start to the converged result. Like runs can differ several times over from one machine to another.

```
VASP, r²SCAN-L, NMR shieldings, K12Mg4Zn3Sn5F36 (S57), 60 atoms, 600 eV, 4 k-points: 85.2 min on 16 virtual CPU cores (AMD EPYC)
VASP, r²SCAN-L, NMR shieldings, K12Mg4Zn3Sn5F36 (S57), 60 atoms, 600 eV, 2 k-points: 57.6 min on 16 virtual CPU cores (AMD EPYC)
VASP, r²SCAN-L, NMR shieldings, KSnF3, 40 atoms, 600 eV, 12 k-points: 366.0 min on 16 virtual CPU cores (Intel(R) Xeon(R) Processor)
VASP, r²SCAN-L, NMR shieldings, KSnF3, 40 atoms, 600 eV, 8 k-points: 364.6 min on 16 virtual CPU cores (Intel(R) Xeon(R) Processor)
VASP, r²SCAN-L, NMR shieldings, KMgF3, 5 atoms, 600 eV, 216 k-points: 0.98 min on 16 virtual CPU cores (AMD EPYC)
VASP, r²SCAN-L, NMR shieldings, KMgF3, 5 atoms, 600 eV, 125 k-points: 1.3 min on 16 virtual CPU cores (AMD EPYC)
VASP, r²SCAN-L, NMR shieldings, KZnF3, 5 atoms, 600 eV, 343 k-points: 3.0 min on 16 virtual CPU cores (Intel(R) Xeon(R) Processor)
VASP, r²SCAN-L, NMR shieldings, KZnF3, 5 atoms, 600 eV, 125 k-points: 1.9 min on 16 virtual CPU cores (Intel(R) Xeon(R) Processor)
```

## Valence photoemission of K12Mg4Zn3Sn5F36, polymorph S57

An X-ray ejects a valence electron from close to a nucleus, where its orbital is much as in the free atom. So the spectrum is the density of filled states, with each element's s, p, d and f parts weighted by that atomic shell's cross-section: I(E) = Σ (σ/s) × D(E), with s the share that is explained below. The weights fall at different rates as the photons harden, so two photon energies tell the orbitals apart.

The states are from r²SCAN, at a cutoff of 500 eV, on the structure that r²SCAN+rVV10 relaxed, and are repeated in LAK, a meta-GGA of another design, for an error bar. Their energies are Kohn–Sham levels, which put localised bands at too small a binding energy. Spin–orbit splitting, satellites, lifetimes and the angle of emission are left out. Spectra are broadened to 0.6 eV at half height.

A cross-section is for a whole electron, while D(E) counts only the part of each state that lies inside the atoms' spheres. So each cross-section is divided by the share of the free atom's orbital that lies inside the same sphere. That is rough where the share is small, as for a cation's empty outer shells.

Nothing bound by more than 34 eV is shown.

Polymorph S57 has the space group P1 and 60 atoms in its cell.

For reference, KSnF3, KMgF3 and KZnF3 are relaxed in the same way and put through the same calculation. They made up the lowest mixture of competing phases at 0 K in the learned potential of the structure search. DFT may favour another mixture, so a sample that split could hold other phases, with other spectra.

The cross-sections are calculated for free atoms in their ground configurations, in the Hartree–Fock–Slater model, without relativity. For each electron of a shell l they are σ = (4π²αω/3)[l R(l − 1)² + (l + 1) R(l + 1)²]/(2l + 1), with R the radial dipole integral to the continuum. Each orbital is given the cross-section of the element's outermost shell of that kind. Where the filled s or p shell beneath is in the valence too, states within 6 eV of that deep band's peak are given the deep shell's cross-section instead. A d or f part with no such shell in the valence is mostly the neighbours' tails, and gets no weight.

| Shell | Level in the free atom (eV) | Barns per electron at 1.5 keV | Barns per electron at 6 keV | Radius set for the sphere (Å) | Share inside it |
| --- | --- | --- | --- | --- | --- |
| F 2s | -35.9 | 1400 | 29.8 | 0.85 | 0.908 |
| F 2p | -17.0 | 126 | 0.679 | 0.85 | 0.846 |
| Mg 3s | -6.9 | 190 | 5.1 | 1.41 | 0.42 |
| Mg 3p | -3.6 | 13.9 | 0.0991 | 1.41 | 0.15 |
| K 4s | -4.2 | 92.7 | 3.65 | 1.45 | 0.0918 |
| K 3s | -40.2 | 1890 | 75.2 | 1.45 | 0.992 |
| K 4p | -2.7 | 19.1 | 0.226 | 1.45 | 0.0236 |
| K 3p | -23.6 | 799 | 9.34 | 1.45 | 0.975 |
| K 3d | -1.8 | 2.96 | 0.00784 | 1.45 | 0.185 |
| Zn 4s | -8.4 | 408 | 22.3 | 1.22 | 0.432 |
| Zn 4p | -3.8 | 107 | 2.31 | 1.22 | 0.129 |
| Zn 3d | -17.1 | 1080 | 5.15 | 1.22 | 0.985 |
| Sn 5s | -12.5 | 621 | 42.6 | 1.39 | 0.665 |
| Sn 5p | -6.0 | 393 | 17.3 | 1.39 | 0.398 |
| Sn 4d | -34.4 | 3640 | 48 | 1.39 | 0.995 |

### K12Mg4Zn3Sn5F36, polymorph S57

In r²SCAN, on a 4×3×3 mesh, the highest filled level is at 2.0774 eV. The settings and the last cycles are below, and then, as a sample of VASP's projections, those of the highest filled band at the first k-point. The atoms are 36 F, 4 Mg, 12 K, 3 Zn, 5 Sn, in that order.

```
ENCUT = 500
ISMEAR = 0
SIGMA = 0.03
METAGGA = R2SCAN
LORBIT = 1
RWIGS = 0.85 1.41 1.45 1.22 1.39

       N       E                     dE             d eps       ncg     rms          rms(c)
DAV:  10    -0.560037468782E+03    0.23660E-03   -0.24534E-04 10760   0.177E-01    0.135E-01
DAV:  11    -0.560037427225E+03    0.41557E-04   -0.24728E-04 10616   0.127E-01
   1 F= -.56003743E+03 E0= -.56003743E+03  d E =-.773302E-31

band   237 # energy    2.06660273 # occ.  2.00000000
ion      s     py     pz     px    dxy    dyz    dz2    dxz  x2-y2  fy3x2   fxyz   fyz2    fz3   fxz2   fzx2    fx3    tot
    1  0.000  0.001  0.000  0.001  0.000  0.000  0.000  0.000  0.000  0.000  0.000  0.000  0.000  0.000  0.000  0.000  0.002
    2  0.000  0.001  0.000  0.000  0.000  0.000  0.000  0.000  0.000  0.000  0.000  0.000  0.000  0.000  0.000  0.000  0.001
    3  0.000  0.000  0.000  0.000  0.000  0.000  0.000  0.000  0.000  0.000  0.000  0.000  0.000  0.000  0.000  0.000  0.000
    4  0.000  0.000  0.000  0.000  0.000  0.000  0.000  0.000  0.000  0.000  0.000  0.000  0.000  0.000  0.000  0.000  0.000
    5  0.000  0.000  0.000  0.000  0.000  0.000  0.000  0.000  0.000  0.000  0.000  0.000  0.000  0.000  0.000  0.000  0.000
    6  0.000  0.000  0.000  0.000  0.000  0.000  0.000  0.000  0.000  0.000  0.000  0.000  0.000  0.000  0.000  0.000  0.000
    7  0.000  0.000  0.000  0.000  0.000  0.000  0.000  0.000  0.000  0.000  0.000  0.000  0.000  0.000  0.000  0.000  0.000
    8  0.000  0.001  0.001  0.000  0.000  0.000  0.000  0.000  0.000  0.000  0.000  0.000  0.000  0.000  0.000  0.000  0.001
    9  0.000  0.001  0.004  0.001  0.000  0.000  0.000  0.000  0.000  0.000  0.000  0.000  0.000  0.000  0.000  0.000  0.007
   10  0.000  0.001  0.000  0.000  0.000  0.000  0.000  0.000  0.000  0.000  0.000  0.000  0.000  0.000  0.000  0.000  0.001
   11  0.000  0.003  0.000  0.001  0.000  0.000  0.000  0.000  0.000  0.000  0.000  0.000  0.000  0.000  0.000  0.000  0.004
   12  0.001  0.014  0.001  0.001  0.000  0.000  0.000  0.000  0.000  0.000  0.000  0.000  0.000  0.000  0.000  0.000  0.017
   13  0.000  0.000  0.000  0.002  0.000  0.000  0.000  0.000  0.000  0.000  0.000  0.000  0.000  0.000  0.000  0.000  0.002
   14  0.000  0.004  0.006  0.016  0.000  0.000  0.000  0.000  0.000  0.000  0.000  0.000  0.000  0.000  0.000  0.000  0.027
   15  0.000  0.002  0.000  0.018  0.000  0.000  0.000  0.000  0.000  0.000  0.000  0.000  0.000  0.000  0.000  0.000  0.020
   16  0.000  0.000  0.002  0.001  0.000  0.000  0.000  0.000  0.000  0.000  0.000  0.000  0.000  0.000  0.000  0.000  0.003
   17  0.000  0.001  0.023  0.007  0.000  0.000  0.000  0.000  0.000  0.000  0.000  0.000  0.000  0.000  0.000  0.000  0.031
   18  0.000  0.001  0.010  0.004  0.000  0.000  0.000  0.000  0.000  0.000  0.000  0.000  0.000  0.000  0.000  0.000  0.015
   19  0.001  0.001  0.033  0.000  0.000  0.000  0.000  0.000  0.000  0.000  0.000  0.000  0.000  0.000  0.000  0.000  0.035
   20  0.000  0.000  0.004  0.006  0.000  0.000  0.000  0.000  0.000  0.000  0.000  0.000  0.000  0.000  0.000  0.000  0.010
   21  0.000  0.000  0.000  0.000  0.000  0.000  0.000  0.000  0.000  0.000  0.000  0.000  0.000  0.000  0.000  0.000  0.000
   22  0.000  0.001  0.000  0.000  0.000  0.000  0.000  0.000  0.000  0.000  0.000  0.000  0.000  0.000  0.000  0.000  0.001
   23  0.001  0.023  0.001  0.003  0.000  0.000  0.000  0.000  0.000  0.000  0.000  0.000  0.000  0.000  0.000  0.000  0.028
   24  0.000  0.000  0.002  0.014  0.000  0.000  0.000  0.000  0.000  0.000  0.000  0.000  0.000  0.000  0.000  0.000  0.016
   25  0.000  0.000  0.000  0.000  0.000  0.000  0.000  0.000  0.000  0.000  0.000  0.000  0.000  0.000  0.000  0.000  0.000
   26  0.000  0.001  0.005  0.003  0.000  0.000  0.000  0.000  0.000  0.000  0.000  0.000  0.000  0.000  0.000  0.000  0.008
   27  0.000  0.000  0.002  0.000  0.000  0.000  0.000  0.000  0.000  0.000  0.000  0.000  0.000  0.000  0.000  0.000  0.002
   28  0.000  0.002  0.000  0.011  0.000  0.000  0.000  0.000  0.000  0.000  0.000  0.000  0.000  0.000  0.000  0.000  0.013
   29  0.000  0.001  0.001  0.002  0.000  0.000  0.000  0.000  0.000  0.000  0.000  0.000  0.000  0.000  0.000  0.000  0.004
   30  0.000  0.001  0.000  0.000  0.000  0.000  0.000  0.000  0.000  0.000  0.000  0.000  0.000  0.000  0.000  0.000  0.001
   31  0.000  0.000  0.000  0.000  0.000  0.000  0.000  0.000  0.000  0.000  0.000  0.000  0.000  0.000  0.000  0.000  0.000
   32  0.000  0.004  0.014  0.015  0.000  0.000  0.000  0.000  0.000  0.000  0.000  0.000  0.000  0.000  0.000  0.000  0.033
   33  0.000  0.010  0.000  0.001  0.000  0.000  0.000  0.000  0.000  0.000  0.000  0.000  0.000  0.000  0.000  0.000  0.012
   34  0.000  0.000  0.000  0.000  0.000  0.000  0.000  0.000  0.000  0.000  0.000  0.000  0.000  0.000  0.000  0.000  0.000
   35  0.000  0.000  0.000  0.000  0.000  0.000  0.000  0.000  0.000  0.000  0.000  0.000  0.000  0.000  0.000  0.000  0.000
   36  0.000  0.006  0.001  0.000  0.000  0.000  0.000  0.000  0.000  0.000  0.000  0.000  0.000  0.000  0.000  0.000  0.007
   37  0.000  0.000  0.000  0.000  0.000  0.000  0.000  0.000  0.000  0.000  0.000  0.000  0.000  0.000  0.000  0.000  0.000
   38  0.001  0.000  0.000  0.000  0.001  0.000  0.000  0.000  0.000  0.000  0.000  0.000  0.000  0.000  0.000  0.000  0.003
   39  0.000  0.000  0.000  0.000  0.000  0.000  0.000  0.000  0.000  0.000  0.000  0.000  0.000  0.000  0.000  0.000  0.001
   40  0.000  0.000  0.000  0.000  0.000  0.000  0.000  0.000  0.000  0.000  0.000  0.000  0.000  0.000  0.000  0.000  0.002
   41  0.000  0.000  0.000  0.000  0.000  0.000  0.000  0.000  0.000  0.000  0.000  0.000  0.000  0.000  0.000  0.000  0.001
   42  0.000  0.000  0.000  0.000  0.000  0.000  0.000  0.000  0.000  0.000  0.000  0.000  0.000  0.000  0.000  0.000  0.000
   43  0.000  0.000  0.000  0.000  0.000  0.000  0.000  0.000  0.000  0.000  0.000  0.000  0.000  0.000  0.000  0.000  0.000
   44  0.000  0.000  0.000  0.000  0.000  0.000  0.000  0.000  0.000  0.000  0.000  0.000  0.000  0.000  0.000  0.000  0.001
   45  0.000  0.000  0.000  0.000  0.000  0.000  0.000  0.000  0.000  0.000  0.000  0.000  0.000  0.000  0.000  0.000  0.000
   46  0.000  0.000  0.000  0.000  0.000  0.000  0.000  0.000  0.000  0.000  0.000  0.000  0.000  0.000  0.000  0.000  0.000
   47  0.000  0.000  0.000  0.000  0.000  0.000  0.000  0.000  0.000  0.000  0.000  0.000  0.000  0.000  0.000  0.000  0.001
   48  0.000  0.000  0.000  0.000  0.000  0.000  0.000  0.000  0.000  0.000  0.000  0.000  0.000  0.000  0.000  0.000  0.000
   49  0.000  0.000  0.000  0.000  0.000  0.000  0.000  0.000  0.000  0.000  0.000  0.000  0.000  0.000  0.000  0.000  0.000
   50  0.000  0.000  0.000  0.000  0.000  0.000  0.000  0.000  0.000  0.000  0.000  0.000  0.000  0.000  0.000  0.000  0.000
   51  0.000  0.000  0.000  0.000  0.000  0.000  0.000  0.000  0.000  0.000  0.000  0.000  0.000  0.000  0.000  0.000  0.000
   52  0.000  0.000  0.000  0.000  0.000  0.000  0.000  0.000  0.000  0.000  0.000  0.000  0.000  0.000  0.000  0.000  0.000
   53  0.000  0.000  0.000  0.000  0.000  0.000  0.000  0.000  0.000  0.000  0.000  0.000  0.000  0.000  0.000  0.000  0.002
   54  0.000  0.000  0.000  0.000  0.000  0.000  0.000  0.000  0.000  0.000  0.000  0.000  0.000  0.000  0.000  0.000  0.002
   55  0.001  0.001  0.000  0.000  0.003  0.000  0.001  0.000  0.000  0.000  0.000  0.000  0.000  0.000  0.000  0.000  0.005
   56  0.021  0.000  0.000  0.006  0.000  0.000  0.000  0.000  0.000  0.000  0.000  0.000  0.000  0.000  0.000  0.000  0.027
   57  0.057  0.001  0.002  0.011  0.000  0.000  0.000  0.000  0.000  0.000  0.000  0.000  0.000  0.000  0.000  0.000  0.072
   58  0.139  0.001  0.011  0.015  0.000  0.000  0.000  0.000  0.000  0.000  0.000  0.000  0.000  0.000  0.000  0.000  0.167
   59  0.073  0.001  0.007  0.009  0.001  0.000  0.000  0.001  0.000  0.000  0.000  0.000  0.000  0.000  0.000  0.000  0.090
   60  0.032  0.001  0.005  0.004  0.001  0.000  0.000  0.000  0.000  0.000  0.000  0.000  0.000  0.000  0.000  0.000  0.044
tot    0.329  0.085  0.136  0.155  0.007  0.002  0.003  0.003  0.001  0.000  0.000  0.000  0.000  0.000  0.000  0.001  0.724
```

In LAK, on a 4×3×3 mesh, the highest filled level is at 2.2293 eV. The settings and the last cycles are below, and then, as a sample of VASP's projections, those of the highest filled band at the first k-point. The atoms are 36 F, 4 Mg, 12 K, 3 Zn, 5 Sn, in that order.

```
ENCUT = 500
ISMEAR = 0
SIGMA = 0.03
METAGGA = LAK
LORBIT = 1
RWIGS = 0.85 1.41 1.45 1.22 1.39

       N       E                     dE             d eps       ncg     rms          rms(c)
DAV:  13    -0.570326664819E+02   -0.14849E-03   -0.90891E-04 17528   0.269E-01    0.648E-02
DAV:  14    -0.570327135154E+02   -0.47034E-04   -0.89971E-05  8624   0.160E-01
   1 F= -.57032714E+02 E0= -.57032714E+02  d E =-.868272E-22

band   237 # energy    2.22294924 # occ.  2.00000000
ion      s     py     pz     px    dxy    dyz    dz2    dxz  x2-y2  fy3x2   fxyz   fyz2    fz3   fxz2   fzx2    fx3    tot
    1  0.000  0.001  0.000  0.001  0.000  0.000  0.000  0.000  0.000  0.000  0.000  0.000  0.000  0.000  0.000  0.000  0.002
    2  0.000  0.001  0.000  0.000  0.000  0.000  0.000  0.000  0.000  0.000  0.000  0.000  0.000  0.000  0.000  0.000  0.001
    3  0.000  0.000  0.000  0.000  0.000  0.000  0.000  0.000  0.000  0.000  0.000  0.000  0.000  0.000  0.000  0.000  0.000
    4  0.000  0.000  0.000  0.000  0.000  0.000  0.000  0.000  0.000  0.000  0.000  0.000  0.000  0.000  0.000  0.000  0.000
    5  0.000  0.000  0.000  0.000  0.000  0.000  0.000  0.000  0.000  0.000  0.000  0.000  0.000  0.000  0.000  0.000  0.000
    6  0.000  0.000  0.000  0.000  0.000  0.000  0.000  0.000  0.000  0.000  0.000  0.000  0.000  0.000  0.000  0.000  0.000
    7  0.000  0.000  0.000  0.000  0.000  0.000  0.000  0.000  0.000  0.000  0.000  0.000  0.000  0.000  0.000  0.000  0.000
    8  0.000  0.000  0.001  0.000  0.000  0.000  0.000  0.000  0.000  0.000  0.000  0.000  0.000  0.000  0.000  0.000  0.001
    9  0.000  0.001  0.004  0.001  0.000  0.000  0.000  0.000  0.000  0.000  0.000  0.000  0.000  0.000  0.000  0.000  0.006
   10  0.000  0.001  0.000  0.000  0.000  0.000  0.000  0.000  0.000  0.000  0.000  0.000  0.000  0.000  0.000  0.000  0.001
   11  0.000  0.003  0.000  0.001  0.000  0.000  0.000  0.000  0.000  0.000  0.000  0.000  0.000  0.000  0.000  0.000  0.004
   12  0.001  0.013  0.001  0.001  0.000  0.000  0.000  0.000  0.000  0.000  0.000  0.000  0.000  0.000  0.000  0.000  0.016
   13  0.000  0.000  0.000  0.002  0.000  0.000  0.000  0.000  0.000  0.000  0.000  0.000  0.000  0.000  0.000  0.000  0.002
   14  0.000  0.004  0.006  0.016  0.000  0.000  0.000  0.000  0.000  0.000  0.000  0.000  0.000  0.000  0.000  0.000  0.026
   15  0.000  0.002  0.000  0.017  0.000  0.000  0.000  0.000  0.000  0.000  0.000  0.000  0.000  0.000  0.000  0.000  0.020
   16  0.000  0.000  0.002  0.001  0.000  0.000  0.000  0.000  0.000  0.000  0.000  0.000  0.000  0.000  0.000  0.000  0.003
   17  0.000  0.001  0.022  0.006  0.000  0.000  0.000  0.000  0.000  0.000  0.000  0.000  0.000  0.000  0.000  0.000  0.030
   18  0.000  0.001  0.010  0.004  0.000  0.000  0.000  0.000  0.000  0.000  0.000  0.000  0.000  0.000  0.000  0.000  0.015
   19  0.001  0.001  0.033  0.000  0.000  0.000  0.000  0.000  0.000  0.000  0.000  0.000  0.000  0.000  0.000  0.000  0.035
   20  0.000  0.000  0.004  0.006  0.000  0.000  0.000  0.000  0.000  0.000  0.000  0.000  0.000  0.000  0.000  0.000  0.010
   21  0.000  0.000  0.000  0.000  0.000  0.000  0.000  0.000  0.000  0.000  0.000  0.000  0.000  0.000  0.000  0.000  0.000
   22  0.000  0.001  0.000  0.000  0.000  0.000  0.000  0.000  0.000  0.000  0.000  0.000  0.000  0.000  0.000  0.000  0.001
   23  0.001  0.022  0.001  0.003  0.000  0.000  0.000  0.000  0.000  0.000  0.000  0.000  0.000  0.000  0.000  0.000  0.027
   24  0.000  0.000  0.002  0.013  0.000  0.000  0.000  0.000  0.000  0.000  0.000  0.000  0.000  0.000  0.000  0.000  0.015
   25  0.000  0.000  0.000  0.000  0.000  0.000  0.000  0.000  0.000  0.000  0.000  0.000  0.000  0.000  0.000  0.000  0.000
   26  0.000  0.001  0.005  0.002  0.000  0.000  0.000  0.000  0.000  0.000  0.000  0.000  0.000  0.000  0.000  0.000  0.008
   27  0.000  0.000  0.002  0.000  0.000  0.000  0.000  0.000  0.000  0.000  0.000  0.000  0.000  0.000  0.000  0.000  0.002
   28  0.000  0.002  0.000  0.011  0.000  0.000  0.000  0.000  0.000  0.000  0.000  0.000  0.000  0.000  0.000  0.000  0.012
   29  0.000  0.001  0.001  0.002  0.000  0.000  0.000  0.000  0.000  0.000  0.000  0.000  0.000  0.000  0.000  0.000  0.004
   30  0.000  0.001  0.000  0.000  0.000  0.000  0.000  0.000  0.000  0.000  0.000  0.000  0.000  0.000  0.000  0.000  0.001
   31  0.000  0.000  0.000  0.000  0.000  0.000  0.000  0.000  0.000  0.000  0.000  0.000  0.000  0.000  0.000  0.000  0.000
   32  0.000  0.004  0.013  0.014  0.000  0.000  0.000  0.000  0.000  0.000  0.000  0.000  0.000  0.000  0.000  0.000  0.032
   33  0.000  0.010  0.000  0.001  0.000  0.000  0.000  0.000  0.000  0.000  0.000  0.000  0.000  0.000  0.000  0.000  0.011
   34  0.000  0.000  0.000  0.000  0.000  0.000  0.000  0.000  0.000  0.000  0.000  0.000  0.000  0.000  0.000  0.000  0.000
   35  0.000  0.000  0.000  0.000  0.000  0.000  0.000  0.000  0.000  0.000  0.000  0.000  0.000  0.000  0.000  0.000  0.000
   36  0.000  0.005  0.001  0.000  0.000  0.000  0.000  0.000  0.000  0.000  0.000  0.000  0.000  0.000  0.000  0.000  0.007
   37  0.000  0.000  0.000  0.000  0.000  0.000  0.000  0.000  0.000  0.000  0.000  0.000  0.000  0.000  0.000  0.000  0.000
   38  0.001  0.000  0.000  0.000  0.001  0.000  0.000  0.000  0.000  0.000  0.000  0.000  0.000  0.000  0.000  0.000  0.003
   39  0.000  0.000  0.000  0.000  0.000  0.000  0.000  0.000  0.000  0.000  0.000  0.000  0.000  0.000  0.000  0.000  0.001
   40  0.000  0.000  0.000  0.000  0.000  0.000  0.000  0.000  0.000  0.000  0.000  0.000  0.000  0.000  0.000  0.000  0.002
   41  0.000  0.000  0.000  0.000  0.000  0.000  0.000  0.000  0.000  0.000  0.000  0.000  0.000  0.000  0.000  0.000  0.001
   42  0.000  0.000  0.000  0.000  0.000  0.000  0.000  0.000  0.000  0.000  0.000  0.000  0.000  0.000  0.000  0.000  0.000
   43  0.000  0.000  0.000  0.000  0.000  0.000  0.000  0.000  0.000  0.000  0.000  0.000  0.000  0.000  0.000  0.000  0.000
   44  0.000  0.000  0.000  0.000  0.000  0.000  0.000  0.000  0.000  0.000  0.000  0.000  0.000  0.000  0.000  0.000  0.001
   45  0.000  0.000  0.000  0.000  0.000  0.000  0.000  0.000  0.000  0.000  0.000  0.000  0.000  0.000  0.000  0.000  0.000
   46  0.000  0.000  0.000  0.000  0.000  0.000  0.000  0.000  0.000  0.000  0.000  0.000  0.000  0.000  0.000  0.000  0.000
   47  0.000  0.000  0.000  0.000  0.000  0.000  0.000  0.000  0.000  0.000  0.000  0.000  0.000  0.000  0.000  0.000  0.001
   48  0.000  0.000  0.000  0.000  0.000  0.000  0.000  0.000  0.000  0.000  0.000  0.000  0.000  0.000  0.000  0.000  0.000
   49  0.000  0.000  0.000  0.000  0.000  0.000  0.000  0.000  0.000  0.000  0.000  0.000  0.000  0.000  0.000  0.000  0.000
   50  0.000  0.000  0.000  0.000  0.000  0.000  0.000  0.000  0.000  0.000  0.000  0.000  0.000  0.000  0.000  0.000  0.000
   51  0.000  0.000  0.000  0.000  0.000  0.000  0.000  0.000  0.000  0.000  0.000  0.000  0.000  0.000  0.000  0.000  0.000
   52  0.000  0.000  0.000  0.000  0.000  0.000  0.000  0.000  0.000  0.000  0.000  0.000  0.000  0.000  0.000  0.000  0.000
   53  0.000  0.000  0.000  0.000  0.000  0.000  0.000  0.000  0.000  0.000  0.000  0.000  0.000  0.000  0.000  0.000  0.002
   54  0.000  0.000  0.000  0.000  0.000  0.000  0.000  0.000  0.000  0.000  0.000  0.000  0.000  0.000  0.000  0.000  0.002
   55  0.001  0.001  0.000  0.000  0.002  0.000  0.001  0.000  0.000  0.000  0.000  0.000  0.000  0.000  0.000  0.000  0.005
   56  0.022  0.000  0.000  0.006  0.000  0.000  0.000  0.000  0.000  0.000  0.000  0.000  0.000  0.000  0.000  0.000  0.029
   57  0.059  0.001  0.002  0.010  0.000  0.000  0.000  0.000  0.000  0.000  0.000  0.000  0.000  0.000  0.000  0.000  0.074
   58  0.143  0.001  0.011  0.015  0.000  0.000  0.000  0.000  0.000  0.000  0.000  0.000  0.000  0.000  0.000  0.000  0.171
   59  0.074  0.001  0.006  0.008  0.001  0.000  0.000  0.000  0.000  0.000  0.000  0.000  0.000  0.000  0.000  0.000  0.092
   60  0.032  0.001  0.005  0.004  0.000  0.000  0.000  0.000  0.000  0.000  0.000  0.000  0.000  0.000  0.000  0.000  0.043
tot    0.338  0.081  0.133  0.151  0.006  0.002  0.003  0.003  0.001  0.000  0.000  0.000  0.000  0.000  0.000  0.001  0.720
```

The filled states of r²SCAN, per eV and atom, summed from VASP's projections with a Gaussian of standard deviation 0.15 eV, and the two spectra in barns per eV and atom, are below. Rows with next to no filled states are left out.

| Binding energy (eV) | F s | F p | Mg s | Mg p | Mg d | Mg f | K s | K p | K d | Zn s | Zn p | Zn d | Sn s | Sn p | Sn d | At 1.5 keV | At 6 keV |
| --- | --- | --- | --- | --- | --- | --- | --- | --- | --- | --- | --- | --- | --- | --- | --- | --- | --- |
| -0.4 | 0.000 | 0.001 | 0.000 | 0.000 | 0.000 | 0.000 | 0.000 | 0.000 | 0.000 | 0.000 | 0.000 | 0.000 | 0.001 | 0.000 | 0.000 | 8.87 | 0.484 |
| -0.2 | 0.000 | 0.012 | 0.000 | 0.000 | 0.000 | 0.000 | 0.000 | 0.000 | 0.000 | 0.000 | 0.000 | 0.000 | 0.013 | 0.003 | 0.000 | 26.5 | 1.44 |
| 0.0 | 0.001 | 0.042 | 0.000 | 0.001 | 0.000 | 0.000 | 0.000 | 0.000 | 0.000 | 0.000 | 0.000 | 0.001 | 0.047 | 0.009 | 0.001 | 45.8 | 2.5 |
| 0.2 | 0.001 | 0.039 | 0.000 | 0.001 | 0.000 | 0.000 | 0.000 | 0.000 | 0.000 | 0.000 | 0.000 | 0.001 | 0.043 | 0.008 | 0.000 | 50 | 2.72 |
| 0.4 | 0.000 | 0.027 | 0.000 | 0.000 | 0.000 | 0.000 | 0.000 | 0.000 | 0.000 | 0.000 | 0.000 | 0.000 | 0.023 | 0.005 | 0.000 | 43.9 | 2.35 |
| 0.6 | 0.001 | 0.041 | 0.000 | 0.000 | 0.000 | 0.000 | 0.000 | 0.000 | 0.000 | 0.000 | 0.000 | 0.001 | 0.030 | 0.007 | 0.000 | 41.7 | 2.17 |
| 0.8 | 0.001 | 0.044 | 0.000 | 0.000 | 0.000 | 0.000 | 0.000 | 0.000 | 0.000 | 0.000 | 0.000 | 0.001 | 0.029 | 0.007 | 0.000 | 41.9 | 2.12 |
| 1.0 | 0.001 | 0.045 | 0.000 | 0.000 | 0.000 | 0.000 | 0.000 | 0.000 | 0.000 | 0.000 | 0.000 | 0.001 | 0.026 | 0.006 | 0.000 | 37.7 | 1.84 |
| 1.2 | 0.001 | 0.032 | 0.000 | 0.000 | 0.000 | 0.000 | 0.000 | 0.000 | 0.000 | 0.000 | 0.000 | 0.001 | 0.017 | 0.004 | 0.000 | 28.9 | 1.29 |
| 1.4 | 0.000 | 0.012 | 0.000 | 0.000 | 0.000 | 0.000 | 0.000 | 0.000 | 0.000 | 0.000 | 0.000 | 0.002 | 0.005 | 0.001 | 0.000 | 24.1 | 0.7 |
| 1.6 | 0.000 | 0.024 | 0.000 | 0.000 | 0.000 | 0.000 | 0.000 | 0.000 | 0.000 | 0.000 | 0.000 | 0.018 | 0.001 | 0.000 | 0.000 | 33.7 | 0.39 |
| 1.8 | 0.000 | 0.057 | 0.000 | 0.001 | 0.001 | 0.000 | 0.000 | 0.000 | 0.000 | 0.000 | 0.000 | 0.045 | 0.001 | 0.000 | 0.000 | 52.9 | 0.37 |
| 2.0 | 0.000 | 0.069 | 0.000 | 0.001 | 0.001 | 0.000 | 0.000 | 0.000 | 0.000 | 0.001 | 0.000 | 0.054 | 0.001 | 0.000 | 0.000 | 69.1 | 0.443 |
| 2.2 | 0.000 | 0.088 | 0.000 | 0.001 | 0.001 | 0.000 | 0.000 | 0.000 | 0.000 | 0.000 | 0.000 | 0.055 | 0.001 | 0.000 | 0.000 | 84.1 | 0.53 |
| 2.4 | 0.000 | 0.214 | 0.000 | 0.001 | 0.001 | 0.001 | 0.000 | 0.001 | 0.001 | 0.000 | 0.001 | 0.050 | 0.001 | 0.001 | 0.000 | 114 | 0.705 |
| 2.6 | 0.000 | 0.532 | 0.000 | 0.002 | 0.002 | 0.002 | 0.000 | 0.003 | 0.002 | 0.000 | 0.001 | 0.072 | 0.001 | 0.001 | 0.000 | 167 | 1.01 |
| 2.8 | 0.000 | 0.923 | 0.001 | 0.003 | 0.004 | 0.004 | 0.000 | 0.005 | 0.002 | 0.000 | 0.001 | 0.079 | 0.001 | 0.001 | 0.001 | 227 | 1.38 |
| 3.0 | 0.000 | 1.237 | 0.001 | 0.004 | 0.005 | 0.006 | 0.001 | 0.007 | 0.004 | 0.000 | 0.001 | 0.084 | 0.001 | 0.001 | 0.001 | 275 | 1.68 |
| 3.2 | 0.001 | 1.300 | 0.001 | 0.003 | 0.006 | 0.007 | 0.001 | 0.009 | 0.005 | 0.000 | 0.001 | 0.096 | 0.001 | 0.002 | 0.002 | 294 | 1.86 |
| 3.4 | 0.001 | 1.118 | 0.001 | 0.003 | 0.007 | 0.006 | 0.001 | 0.009 | 0.005 | 0.001 | 0.001 | 0.087 | 0.001 | 0.003 | 0.002 | 285 | 1.9 |
| 3.6 | 0.001 | 0.932 | 0.002 | 0.004 | 0.009 | 0.004 | 0.001 | 0.009 | 0.004 | 0.001 | 0.001 | 0.084 | 0.002 | 0.004 | 0.003 | 263 | 1.89 |
| 3.8 | 0.001 | 0.845 | 0.002 | 0.005 | 0.011 | 0.002 | 0.002 | 0.010 | 0.003 | 0.001 | 0.002 | 0.075 | 0.002 | 0.005 | 0.004 | 240 | 1.88 |
| 4.0 | 0.001 | 0.758 | 0.002 | 0.006 | 0.011 | 0.002 | 0.002 | 0.010 | 0.002 | 0.001 | 0.002 | 0.056 | 0.003 | 0.006 | 0.005 | 216 | 1.86 |
| 4.2 | 0.001 | 0.668 | 0.002 | 0.009 | 0.012 | 0.001 | 0.002 | 0.009 | 0.002 | 0.001 | 0.003 | 0.042 | 0.003 | 0.006 | 0.005 | 192 | 1.82 |
| 4.4 | 0.001 | 0.568 | 0.002 | 0.014 | 0.010 | 0.002 | 0.002 | 0.007 | 0.001 | 0.001 | 0.005 | 0.036 | 0.003 | 0.007 | 0.004 | 178 | 1.81 |
| 4.6 | 0.001 | 0.495 | 0.002 | 0.015 | 0.008 | 0.002 | 0.001 | 0.005 | 0.001 | 0.001 | 0.006 | 0.046 | 0.003 | 0.011 | 0.004 | 190 | 1.96 |
| 4.8 | 0.001 | 0.455 | 0.003 | 0.015 | 0.005 | 0.002 | 0.001 | 0.005 | 0.001 | 0.001 | 0.007 | 0.090 | 0.004 | 0.015 | 0.004 | 237 | 2.29 |
| 5.0 | 0.001 | 0.418 | 0.004 | 0.012 | 0.003 | 0.001 | 0.001 | 0.005 | 0.001 | 0.001 | 0.006 | 0.195 | 0.003 | 0.016 | 0.003 | 305 | 2.66 |
| 5.2 | 0.001 | 0.364 | 0.007 | 0.009 | 0.003 | 0.001 | 0.001 | 0.005 | 0.001 | 0.002 | 0.004 | 0.275 | 0.004 | 0.013 | 0.002 | 348 | 2.83 |
| 5.4 | 0.001 | 0.307 | 0.008 | 0.007 | 0.002 | 0.001 | 0.001 | 0.004 | 0.001 | 0.003 | 0.003 | 0.244 | 0.004 | 0.011 | 0.002 | 337 | 2.7 |
| 5.6 | 0.001 | 0.253 | 0.006 | 0.006 | 0.002 | 0.001 | 0.000 | 0.003 | 0.000 | 0.004 | 0.003 | 0.211 | 0.003 | 0.010 | 0.002 | 284 | 2.34 |
| 5.8 | 0.001 | 0.189 | 0.009 | 0.005 | 0.002 | 0.001 | 0.000 | 0.001 | 0.000 | 0.005 | 0.002 | 0.138 | 0.004 | 0.005 | 0.001 | 213 | 1.88 |
| 6.0 | 0.001 | 0.124 | 0.008 | 0.003 | 0.001 | 0.001 | 0.000 | 0.000 | 0.000 | 0.004 | 0.001 | 0.082 | 0.003 | 0.002 | 0.001 | 154 | 1.49 |
| 6.2 | 0.001 | 0.114 | 0.007 | 0.003 | 0.001 | 0.000 | 0.000 | 0.000 | 0.000 | 0.007 | 0.001 | 0.076 | 0.003 | 0.002 | 0.000 | 123 | 1.3 |
| 6.4 | 0.001 | 0.114 | 0.007 | 0.003 | 0.001 | 0.000 | 0.000 | 0.000 | 0.000 | 0.008 | 0.001 | 0.075 | 0.003 | 0.001 | 0.000 | 103 | 1.25 |
| 6.6 | 0.001 | 0.071 | 0.002 | 0.001 | 0.000 | 0.000 | 0.000 | 0.000 | 0.000 | 0.006 | 0.001 | 0.042 | 0.005 | 0.001 | 0.000 | 79.6 | 1.34 |
| 6.8 | 0.002 | 0.060 | 0.001 | 0.001 | 0.000 | 0.000 | 0.000 | 0.000 | 0.000 | 0.004 | 0.001 | 0.016 | 0.018 | 0.001 | 0.000 | 61.9 | 1.7 |
| 7.0 | 0.002 | 0.067 | 0.001 | 0.001 | 0.000 | 0.000 | 0.000 | 0.001 | 0.000 | 0.002 | 0.000 | 0.006 | 0.031 | 0.002 | 0.000 | 54.9 | 2.13 |
| 7.2 | 0.002 | 0.065 | 0.001 | 0.001 | 0.000 | 0.000 | 0.000 | 0.001 | 0.000 | 0.001 | 0.000 | 0.004 | 0.035 | 0.002 | 0.000 | 51.5 | 2.32 |
| 7.4 | 0.001 | 0.049 | 0.001 | 0.000 | 0.000 | 0.000 | 0.000 | 0.000 | 0.000 | 0.001 | 0.000 | 0.002 | 0.028 | 0.001 | 0.000 | 48.7 | 2.33 |
| 7.6 | 0.002 | 0.067 | 0.001 | 0.001 | 0.000 | 0.000 | 0.000 | 0.000 | 0.000 | 0.001 | 0.000 | 0.002 | 0.038 | 0.002 | 0.000 | 45.8 | 2.25 |
| 7.8 | 0.001 | 0.052 | 0.001 | 0.001 | 0.000 | 0.000 | 0.000 | 0.000 | 0.000 | 0.001 | 0.000 | 0.001 | 0.030 | 0.002 | 0.000 | 34.7 | 1.72 |
| 8.0 | 0.000 | 0.009 | 0.000 | 0.000 | 0.000 | 0.000 | 0.000 | 0.000 | 0.000 | 0.000 | 0.000 | 0.000 | 0.005 | 0.000 | 0.000 | 16.9 | 0.844 |
| 8.2 | 0.000 | 0.000 | 0.000 | 0.000 | 0.000 | 0.000 | 0.000 | 0.000 | 0.000 | 0.000 | 0.000 | 0.000 | 0.000 | 0.000 | 0.000 | 4.79 | 0.239 |
| 11.2 | 0.000 | 0.000 | 0.000 | 0.000 | 0.000 | 0.000 | 0.000 | 0.002 | 0.000 | 0.000 | 0.000 | 0.000 | 0.000 | 0.000 | 0.000 | 53.8 | 0.631 |
| 11.4 | 0.000 | 0.000 | 0.000 | 0.000 | 0.000 | 0.000 | 0.000 | 0.068 | 0.000 | 0.000 | 0.000 | 0.000 | 0.000 | 0.000 | 0.000 | 249 | 2.92 |
| 11.6 | 0.001 | 0.003 | 0.000 | 0.000 | 0.000 | 0.000 | 0.000 | 0.632 | 0.000 | 0.000 | 0.000 | 0.000 | 0.000 | 0.000 | 0.000 | 695 | 8.15 |
| 11.8 | 0.004 | 0.009 | 0.000 | 0.000 | 0.000 | 0.000 | 0.000 | 1.909 | 0.000 | 0.000 | 0.000 | 0.000 | 0.000 | 0.000 | 0.000 | 1170 | 13.8 |
| 12.0 | 0.004 | 0.009 | 0.000 | 0.000 | 0.000 | 0.000 | 0.000 | 2.001 | 0.000 | 0.000 | 0.000 | 0.000 | 0.000 | 0.000 | 0.000 | 1210 | 14.2 |
| 12.2 | 0.001 | 0.004 | 0.000 | 0.000 | 0.000 | 0.000 | 0.000 | 0.789 | 0.000 | 0.000 | 0.000 | 0.000 | 0.000 | 0.000 | 0.000 | 765 | 8.98 |
| 12.4 | 0.000 | 0.000 | 0.000 | 0.000 | 0.000 | 0.000 | 0.000 | 0.103 | 0.000 | 0.000 | 0.000 | 0.000 | 0.000 | 0.000 | 0.000 | 296 | 3.47 |
| 12.6 | 0.000 | 0.000 | 0.000 | 0.000 | 0.000 | 0.000 | 0.000 | 0.003 | 0.000 | 0.000 | 0.000 | 0.000 | 0.000 | 0.000 | 0.000 | 69.2 | 0.811 |
| 19.8 | 0.000 | 0.000 | 0.000 | 0.000 | 0.000 | 0.000 | 0.000 | 0.000 | 0.000 | 0.000 | 0.000 | 0.000 | 0.000 | 0.000 | 0.001 | 125 | 1.67 |
| 20.0 | 0.002 | 0.000 | 0.000 | 0.000 | 0.000 | 0.000 | 0.000 | 0.000 | 0.000 | 0.000 | 0.000 | 0.000 | 0.000 | 0.000 | 0.031 | 609 | 8.13 |
| 20.2 | 0.020 | 0.001 | 0.000 | 0.000 | 0.000 | 0.000 | 0.000 | 0.000 | 0.000 | 0.000 | 0.000 | 0.000 | 0.000 | 0.000 | 0.330 | 1810 | 24.1 |
| 20.4 | 0.041 | 0.002 | 0.000 | 0.000 | 0.000 | 0.000 | 0.000 | 0.000 | 0.000 | 0.000 | 0.000 | 0.000 | 0.000 | 0.000 | 1.060 | 3390 | 45 |
| 20.6 | 0.025 | 0.002 | 0.000 | 0.000 | 0.000 | 0.000 | 0.000 | 0.000 | 0.000 | 0.000 | 0.000 | 0.000 | 0.000 | 0.000 | 1.537 | 4030 | 53.3 |
| 20.8 | 0.006 | 0.001 | 0.000 | 0.000 | 0.000 | 0.000 | 0.000 | 0.000 | 0.000 | 0.000 | 0.000 | 0.000 | 0.000 | 0.000 | 0.873 | 2980 | 39.4 |
| 21.0 | 0.001 | 0.000 | 0.000 | 0.000 | 0.000 | 0.000 | 0.000 | 0.000 | 0.000 | 0.000 | 0.000 | 0.000 | 0.000 | 0.000 | 0.143 | 1340 | 17.7 |
| 21.2 | 0.000 | 0.000 | 0.000 | 0.000 | 0.000 | 0.000 | 0.000 | 0.000 | 0.000 | 0.000 | 0.000 | 0.000 | 0.000 | 0.000 | 0.006 | 356 | 4.69 |
| 22.0 | 0.001 | 0.000 | 0.000 | 0.000 | 0.000 | 0.000 | 0.000 | 0.000 | 0.000 | 0.000 | 0.000 | 0.000 | 0.000 | 0.000 | 0.000 | 13.2 | 0.28 |
| 22.2 | 0.015 | 0.000 | 0.000 | 0.000 | 0.000 | 0.000 | 0.000 | 0.000 | 0.000 | 0.000 | 0.000 | 0.000 | 0.000 | 0.000 | 0.000 | 46 | 0.976 |
| 22.4 | 0.070 | 0.000 | 0.000 | 0.001 | 0.001 | 0.000 | 0.000 | 0.000 | 0.000 | 0.000 | 0.000 | 0.000 | 0.000 | 0.000 | 0.000 | 106 | 2.24 |
| 22.6 | 0.098 | 0.000 | 0.000 | 0.001 | 0.001 | 0.000 | 0.000 | 0.000 | 0.000 | 0.000 | 0.000 | 0.000 | 0.000 | 0.000 | 0.000 | 203 | 4.29 |
| 22.8 | 0.186 | 0.000 | 0.000 | 0.001 | 0.001 | 0.000 | 0.000 | 0.000 | 0.000 | 0.000 | 0.001 | 0.001 | 0.000 | 0.000 | 0.001 | 390 | 8.23 |
| 23.0 | 0.415 | 0.000 | 0.001 | 0.003 | 0.003 | 0.001 | 0.000 | 0.000 | 0.000 | 0.000 | 0.001 | 0.001 | 0.000 | 0.000 | 0.003 | 697 | 14.7 |
| 23.2 | 0.699 | 0.000 | 0.001 | 0.005 | 0.005 | 0.002 | 0.000 | 0.000 | 0.000 | 0.000 | 0.001 | 0.001 | 0.000 | 0.001 | 0.010 | 1030 | 21.7 |
| 23.4 | 0.865 | 0.001 | 0.002 | 0.006 | 0.005 | 0.002 | 0.001 | 0.001 | 0.000 | 0.001 | 0.001 | 0.001 | 0.001 | 0.001 | 0.023 | 1230 | 25.6 |
| 23.6 | 0.732 | 0.000 | 0.003 | 0.005 | 0.003 | 0.002 | 0.001 | 0.001 | 0.000 | 0.001 | 0.001 | 0.001 | 0.001 | 0.001 | 0.020 | 1190 | 24.9 |
| 23.8 | 0.631 | 0.000 | 0.003 | 0.004 | 0.002 | 0.001 | 0.001 | 0.000 | 0.000 | 0.001 | 0.001 | 0.001 | 0.001 | 0.001 | 0.017 | 1050 | 21.8 |
| 24.0 | 0.546 | 0.000 | 0.003 | 0.002 | 0.001 | 0.001 | 0.001 | 0.000 | 0.000 | 0.001 | 0.001 | 0.000 | 0.001 | 0.002 | 0.017 | 847 | 17.7 |
| 24.2 | 0.350 | 0.000 | 0.001 | 0.001 | 0.000 | 0.000 | 0.001 | 0.000 | 0.000 | 0.000 | 0.000 | 0.000 | 0.002 | 0.002 | 0.012 | 594 | 12.4 |
| 24.4 | 0.180 | 0.000 | 0.000 | 0.000 | 0.000 | 0.000 | 0.000 | 0.000 | 0.000 | 0.000 | 0.000 | 0.000 | 0.002 | 0.001 | 0.006 | 334 | 6.99 |
| 24.6 | 0.034 | 0.000 | 0.000 | 0.000 | 0.000 | 0.000 | 0.000 | 0.000 | 0.000 | 0.000 | 0.000 | 0.000 | 0.000 | 0.000 | 0.001 | 136 | 2.86 |
| 24.8 | 0.001 | 0.000 | 0.000 | 0.000 | 0.000 | 0.000 | 0.000 | 0.000 | 0.000 | 0.000 | 0.000 | 0.000 | 0.000 | 0.000 | 0.000 | 36.2 | 0.761 |
| 28.6 | 0.000 | 0.000 | 0.000 | 0.000 | 0.000 | 0.000 | 0.007 | 0.000 | 0.000 | 0.000 | 0.000 | 0.000 | 0.000 | 0.000 | 0.000 | 144 | 5.73 |
| 28.8 | 0.000 | 0.000 | 0.000 | 0.000 | 0.000 | 0.000 | 0.134 | 0.000 | 0.000 | 0.000 | 0.000 | 0.000 | 0.000 | 0.000 | 0.000 | 475 | 18.9 |
| 29.0 | 0.001 | 0.000 | 0.000 | 0.000 | 0.000 | 0.000 | 0.617 | 0.000 | 0.000 | 0.000 | 0.000 | 0.000 | 0.000 | 0.000 | 0.000 | 907 | 36 |
| 29.2 | 0.001 | 0.000 | 0.000 | 0.000 | 0.000 | 0.000 | 0.763 | 0.000 | 0.000 | 0.000 | 0.000 | 0.000 | 0.000 | 0.000 | 0.000 | 1020 | 40.4 |
| 29.4 | 0.000 | 0.000 | 0.000 | 0.000 | 0.000 | 0.000 | 0.320 | 0.000 | 0.000 | 0.000 | 0.000 | 0.000 | 0.000 | 0.000 | 0.000 | 679 | 27 |
| 29.6 | 0.000 | 0.000 | 0.000 | 0.000 | 0.000 | 0.000 | 0.044 | 0.000 | 0.000 | 0.000 | 0.000 | 0.000 | 0.000 | 0.000 | 0.000 | 273 | 10.8 |
| 29.8 | 0.000 | 0.000 | 0.000 | 0.000 | 0.000 | 0.000 | 0.001 | 0.000 | 0.000 | 0.000 | 0.000 | 0.000 | 0.000 | 0.000 | 0.000 | 65.6 | 2.61 |

The peaks at 1.5 keV are below. A peak's place in LAK is the energy that has the same share of the electrons above it.

| Phase | Binding energy (eV) | In LAK (eV) | Height (b/eV per atom) | Made of |
| --- | --- | --- | --- | --- |
| S57 | 0.1 ± <0.1 | 0.1 | 50.1 | Sn s 68%, Sn p 14%, F p 10% |
| S57 | 3.2 ± 0.1 | 3.3 | 294 | F p 60%, Zn d 33% |
| S57 | 5.3 ± 0.1 | 5.4 | 349 | Zn d 74%, F p 14% |
| S57 | 11.9 ± 0.3 | 12.2 | 1270 | K p 100% |
| S57 | 20.6 ± 0.3 | 20.9 | 4030 | Sn d 99% |
| S57 | 23.5 ± 0.7 | 24.2 | 1230 | F s 94% |
| S57 | 29.1 ± 0.5 | 29.6 | 1020 | K s 100% |

### KSnF3, a competing phase

In r²SCAN, on a 4×3×3 mesh, the highest filled level is at 1.5121 eV. The settings and the last cycles are below, and then, as a sample of VASP's projections, those of the highest filled band at the first k-point. The atoms are 24 F, 8 K, 8 Sn, in that order.

```
ENCUT = 500
ISMEAR = 0
SIGMA = 0.03
METAGGA = R2SCAN
LORBIT = 1
RWIGS = 0.85 1.45 1.39

       N       E                     dE             d eps       ncg     rms          rms(c)
DAV:  10    -0.448760535746E+03    0.76721E-04   -0.30424E-04  7992   0.195E-01    0.281E-02
DAV:  11    -0.448760533978E+03    0.17675E-05   -0.89560E-05  5968   0.121E-01
   1 F= -.44876053E+03 E0= -.44876053E+03  d E =-.324308E-25

band   176 # energy    1.42012427 # occ.  2.00000000
ion      s     py     pz     px    dxy    dyz    dz2    dxz  x2-y2  fy3x2   fxyz   fyz2    fz3   fxz2   fzx2    fx3    tot
    1  0.000  0.001  0.000  0.000  0.000  0.000  0.000  0.000  0.000  0.000  0.000  0.000  0.000  0.000  0.000  0.000  0.001
    2  0.000  0.001  0.000  0.000  0.000  0.000  0.000  0.000  0.000  0.000  0.000  0.000  0.000  0.000  0.000  0.000  0.001
    3  0.000  0.000  0.001  0.000  0.000  0.000  0.000  0.000  0.000  0.000  0.000  0.000  0.000  0.000  0.000  0.000  0.001
    4  0.000  0.000  0.001  0.000  0.000  0.000  0.000  0.000  0.000  0.000  0.000  0.000  0.000  0.000  0.000  0.000  0.001
    5  0.000  0.005  0.001  0.000  0.000  0.000  0.000  0.000  0.000  0.000  0.000  0.000  0.000  0.000  0.000  0.000  0.007
    6  0.000  0.005  0.001  0.000  0.000  0.000  0.000  0.000  0.000  0.000  0.000  0.000  0.000  0.000  0.000  0.000  0.007
    7  0.000  0.000  0.011  0.002  0.000  0.000  0.000  0.000  0.000  0.000  0.000  0.000  0.000  0.000  0.000  0.000  0.014
    8  0.000  0.000  0.011  0.002  0.000  0.000  0.000  0.000  0.000  0.000  0.000  0.000  0.000  0.000  0.000  0.000  0.014
    9  0.000  0.000  0.005  0.015  0.000  0.000  0.000  0.000  0.000  0.000  0.000  0.000  0.000  0.000  0.000  0.000  0.020
   10  0.000  0.000  0.005  0.015  0.000  0.000  0.000  0.000  0.000  0.000  0.000  0.000  0.000  0.000  0.000  0.000  0.020
   11  0.000  0.001  0.000  0.016  0.000  0.000  0.000  0.000  0.000  0.000  0.000  0.000  0.000  0.000  0.000  0.000  0.017
   12  0.000  0.001  0.000  0.016  0.000  0.000  0.000  0.000  0.000  0.000  0.000  0.000  0.000  0.000  0.000  0.000  0.017
   13  0.000  0.003  0.000  0.001  0.000  0.000  0.000  0.000  0.000  0.000  0.000  0.000  0.000  0.000  0.000  0.000  0.004
   14  0.000  0.003  0.000  0.001  0.000  0.000  0.000  0.000  0.000  0.000  0.000  0.000  0.000  0.000  0.000  0.000  0.004
   15  0.000  0.001  0.004  0.000  0.000  0.000  0.000  0.000  0.000  0.000  0.000  0.000  0.000  0.000  0.000  0.000  0.004
   16  0.000  0.001  0.004  0.000  0.000  0.000  0.000  0.000  0.000  0.000  0.000  0.000  0.000  0.000  0.000  0.000  0.004
   17  0.000  0.001  0.001  0.015  0.000  0.000  0.000  0.000  0.000  0.000  0.000  0.000  0.000  0.000  0.000  0.000  0.017
   18  0.000  0.001  0.001  0.015  0.000  0.000  0.000  0.000  0.000  0.000  0.000  0.000  0.000  0.000  0.000  0.000  0.017
   19  0.000  0.001  0.000  0.022  0.000  0.000  0.000  0.000  0.000  0.000  0.000  0.000  0.000  0.000  0.000  0.000  0.024
   20  0.000  0.001  0.000  0.022  0.000  0.000  0.000  0.000  0.000  0.000  0.000  0.000  0.000  0.000  0.000  0.000  0.024
   21  0.000  0.000  0.010  0.000  0.000  0.000  0.000  0.000  0.000  0.000  0.000  0.000  0.000  0.000  0.000  0.000  0.011
   22  0.000  0.000  0.010  0.000  0.000  0.000  0.000  0.000  0.000  0.000  0.000  0.000  0.000  0.000  0.000  0.000  0.011
   23  0.000  0.003  0.001  0.002  0.000  0.000  0.000  0.000  0.000  0.000  0.000  0.000  0.000  0.000  0.000  0.000  0.007
   24  0.000  0.003  0.001  0.002  0.000  0.000  0.000  0.000  0.000  0.000  0.000  0.000  0.000  0.000  0.000  0.000  0.007
   25  0.000  0.000  0.000  0.000  0.000  0.000  0.000  0.000  0.000  0.000  0.000  0.000  0.000  0.000  0.000  0.000  0.000
   26  0.000  0.000  0.000  0.000  0.000  0.000  0.000  0.000  0.000  0.000  0.000  0.000  0.000  0.000  0.000  0.000  0.000
   27  0.000  0.000  0.000  0.000  0.000  0.000  0.000  0.000  0.000  0.000  0.000  0.000  0.000  0.000  0.000  0.000  0.000
   28  0.000  0.000  0.000  0.000  0.000  0.000  0.000  0.000  0.000  0.000  0.000  0.000  0.000  0.000  0.000  0.000  0.000
   29  0.000  0.000  0.000  0.000  0.000  0.000  0.000  0.000  0.000  0.000  0.000  0.000  0.000  0.000  0.000  0.000  0.000
   30  0.000  0.000  0.000  0.000  0.000  0.000  0.000  0.000  0.000  0.000  0.000  0.000  0.000  0.000  0.000  0.000  0.000
   31  0.000  0.000  0.000  0.000  0.000  0.000  0.000  0.000  0.000  0.000  0.000  0.000  0.000  0.000  0.000  0.000  0.001
   32  0.000  0.000  0.000  0.000  0.000  0.000  0.000  0.000  0.000  0.000  0.000  0.000  0.000  0.000  0.000  0.000  0.001
   33  0.010  0.005  0.000  0.000  0.000  0.000  0.000  0.000  0.000  0.000  0.000  0.000  0.000  0.000  0.000  0.000  0.016
   34  0.010  0.005  0.000  0.000  0.000  0.000  0.000  0.000  0.000  0.000  0.000  0.000  0.000  0.000  0.000  0.000  0.016
   35  0.080  0.006  0.011  0.001  0.000  0.000  0.000  0.000  0.000  0.000  0.000  0.000  0.000  0.000  0.000  0.000  0.099
   36  0.080  0.006  0.011  0.001  0.000  0.000  0.000  0.000  0.000  0.000  0.000  0.000  0.000  0.000  0.000  0.000  0.099
   37  0.031  0.005  0.004  0.000  0.000  0.000  0.000  0.000  0.000  0.000  0.000  0.000  0.000  0.000  0.000  0.000  0.041
   38  0.031  0.005  0.004  0.000  0.000  0.000  0.000  0.000  0.000  0.000  0.000  0.000  0.000  0.000  0.000  0.000  0.041
   39  0.049  0.002  0.012  0.001  0.000  0.000  0.000  0.000  0.000  0.000  0.000  0.000  0.000  0.000  0.000  0.000  0.064
   40  0.049  0.002  0.012  0.001  0.000  0.000  0.000  0.000  0.000  0.000  0.000  0.000  0.000  0.000  0.000  0.000  0.064
tot    0.344  0.071  0.123  0.152  0.002  0.000  0.000  0.002  0.001  0.000  0.000  0.001  0.000  0.000  0.000  0.000  0.697
```

In LAK, on a 4×3×3 mesh, the highest filled level is at 1.6588 eV. The settings and the last cycles are below, and then, as a sample of VASP's projections, those of the highest filled band at the first k-point. The atoms are 24 F, 8 K, 8 Sn, in that order.

```
ENCUT = 500
ISMEAR = 0
SIGMA = 0.03
METAGGA = LAK
LORBIT = 1
RWIGS = 0.85 1.45 1.39

       N       E                     dE             d eps       ncg     rms          rms(c)
DAV:  10     0.765032759858E+02    0.93813E-04   -0.28149E-05  5936   0.130E-01    0.189E-02
DAV:  11     0.765033153255E+02    0.39340E-04   -0.10572E-04  6936   0.114E-01
   1 F= 0.76503315E+02 E0= 0.76503315E+02  d E =-.484006E-12

band   176 # energy    1.56496480 # occ.  2.00000000
ion      s     py     pz     px    dxy    dyz    dz2    dxz  x2-y2  fy3x2   fxyz   fyz2    fz3   fxz2   fzx2    fx3    tot
    1  0.000  0.001  0.000  0.000  0.000  0.000  0.000  0.000  0.000  0.000  0.000  0.000  0.000  0.000  0.000  0.000  0.001
    2  0.000  0.001  0.000  0.000  0.000  0.000  0.000  0.000  0.000  0.000  0.000  0.000  0.000  0.000  0.000  0.000  0.001
    3  0.000  0.000  0.001  0.000  0.000  0.000  0.000  0.000  0.000  0.000  0.000  0.000  0.000  0.000  0.000  0.000  0.001
    4  0.000  0.000  0.001  0.000  0.000  0.000  0.000  0.000  0.000  0.000  0.000  0.000  0.000  0.000  0.000  0.000  0.001
    5  0.000  0.005  0.001  0.000  0.000  0.000  0.000  0.000  0.000  0.000  0.000  0.000  0.000  0.000  0.000  0.000  0.006
    6  0.000  0.005  0.001  0.000  0.000  0.000  0.000  0.000  0.000  0.000  0.000  0.000  0.000  0.000  0.000  0.000  0.006
    7  0.000  0.000  0.010  0.002  0.000  0.000  0.000  0.000  0.000  0.000  0.000  0.000  0.000  0.000  0.000  0.000  0.013
    8  0.000  0.000  0.010  0.002  0.000  0.000  0.000  0.000  0.000  0.000  0.000  0.000  0.000  0.000  0.000  0.000  0.013
    9  0.000  0.000  0.004  0.014  0.000  0.000  0.000  0.000  0.000  0.000  0.000  0.000  0.000  0.000  0.000  0.000  0.019
   10  0.000  0.000  0.004  0.014  0.000  0.000  0.000  0.000  0.000  0.000  0.000  0.000  0.000  0.000  0.000  0.000  0.019
   11  0.000  0.001  0.000  0.015  0.000  0.000  0.000  0.000  0.000  0.000  0.000  0.000  0.000  0.000  0.000  0.000  0.016
   12  0.000  0.001  0.000  0.015  0.000  0.000  0.000  0.000  0.000  0.000  0.000  0.000  0.000  0.000  0.000  0.000  0.016
   13  0.000  0.003  0.000  0.001  0.000  0.000  0.000  0.000  0.000  0.000  0.000  0.000  0.000  0.000  0.000  0.000  0.004
   14  0.000  0.003  0.000  0.001  0.000  0.000  0.000  0.000  0.000  0.000  0.000  0.000  0.000  0.000  0.000  0.000  0.004
   15  0.000  0.001  0.004  0.000  0.000  0.000  0.000  0.000  0.000  0.000  0.000  0.000  0.000  0.000  0.000  0.000  0.004
   16  0.000  0.001  0.004  0.000  0.000  0.000  0.000  0.000  0.000  0.000  0.000  0.000  0.000  0.000  0.000  0.000  0.004
   17  0.000  0.001  0.001  0.014  0.000  0.000  0.000  0.000  0.000  0.000  0.000  0.000  0.000  0.000  0.000  0.000  0.017
   18  0.000  0.001  0.001  0.014  0.000  0.000  0.000  0.000  0.000  0.000  0.000  0.000  0.000  0.000  0.000  0.000  0.017
   19  0.000  0.001  0.000  0.022  0.000  0.000  0.000  0.000  0.000  0.000  0.000  0.000  0.000  0.000  0.000  0.000  0.023
   20  0.000  0.001  0.000  0.022  0.000  0.000  0.000  0.000  0.000  0.000  0.000  0.000  0.000  0.000  0.000  0.000  0.023
   21  0.000  0.000  0.009  0.000  0.000  0.000  0.000  0.000  0.000  0.000  0.000  0.000  0.000  0.000  0.000  0.000  0.010
   22  0.000  0.000  0.009  0.000  0.000  0.000  0.000  0.000  0.000  0.000  0.000  0.000  0.000  0.000  0.000  0.000  0.010
   23  0.000  0.004  0.001  0.002  0.000  0.000  0.000  0.000  0.000  0.000  0.000  0.000  0.000  0.000  0.000  0.000  0.007
   24  0.000  0.004  0.001  0.002  0.000  0.000  0.000  0.000  0.000  0.000  0.000  0.000  0.000  0.000  0.000  0.000  0.007
   25  0.000  0.000  0.000  0.000  0.000  0.000  0.000  0.000  0.000  0.000  0.000  0.000  0.000  0.000  0.000  0.000  0.000
   26  0.000  0.000  0.000  0.000  0.000  0.000  0.000  0.000  0.000  0.000  0.000  0.000  0.000  0.000  0.000  0.000  0.000
   27  0.000  0.000  0.000  0.000  0.000  0.000  0.000  0.000  0.000  0.000  0.000  0.000  0.000  0.000  0.000  0.000  0.000
   28  0.000  0.000  0.000  0.000  0.000  0.000  0.000  0.000  0.000  0.000  0.000  0.000  0.000  0.000  0.000  0.000  0.000
   29  0.000  0.000  0.000  0.000  0.000  0.000  0.000  0.000  0.000  0.000  0.000  0.000  0.000  0.000  0.000  0.000  0.000
   30  0.000  0.000  0.000  0.000  0.000  0.000  0.000  0.000  0.000  0.000  0.000  0.000  0.000  0.000  0.000  0.000  0.000
   31  0.000  0.000  0.000  0.000  0.000  0.000  0.000  0.000  0.000  0.000  0.000  0.000  0.000  0.000  0.000  0.000  0.001
   32  0.000  0.000  0.000  0.000  0.000  0.000  0.000  0.000  0.000  0.000  0.000  0.000  0.000  0.000  0.000  0.000  0.001
   33  0.011  0.005  0.000  0.000  0.000  0.000  0.000  0.000  0.000  0.000  0.000  0.000  0.000  0.000  0.000  0.000  0.017
   34  0.011  0.005  0.000  0.000  0.000  0.000  0.000  0.000  0.000  0.000  0.000  0.000  0.000  0.000  0.000  0.000  0.017
   35  0.079  0.006  0.011  0.001  0.000  0.000  0.000  0.000  0.000  0.000  0.000  0.000  0.000  0.000  0.000  0.000  0.097
   36  0.079  0.006  0.011  0.001  0.000  0.000  0.000  0.000  0.000  0.000  0.000  0.000  0.000  0.000  0.000  0.000  0.097
   37  0.032  0.005  0.004  0.000  0.000  0.000  0.000  0.000  0.000  0.000  0.000  0.000  0.000  0.000  0.000  0.000  0.042
   38  0.032  0.005  0.004  0.000  0.000  0.000  0.000  0.000  0.000  0.000  0.000  0.000  0.000  0.000  0.000  0.000  0.042
   39  0.051  0.002  0.012  0.001  0.000  0.000  0.000  0.000  0.000  0.000  0.000  0.000  0.000  0.000  0.000  0.000  0.066
   40  0.051  0.002  0.012  0.001  0.000  0.000  0.000  0.000  0.000  0.000  0.000  0.000  0.000  0.000  0.000  0.000  0.066
tot    0.349  0.069  0.119  0.148  0.002  0.000  0.000  0.002  0.001  0.000  0.000  0.001  0.000  0.000  0.000  0.000  0.692
```

The filled states of r²SCAN, per eV and atom, summed from VASP's projections with a Gaussian of standard deviation 0.15 eV, and the two spectra in barns per eV and atom, are below. Rows with next to no filled states are left out.

| Binding energy (eV) | F s | F p | K s | K p | K d | Sn s | Sn p | Sn d | Sn f | At 1.5 keV | At 6 keV |
| --- | --- | --- | --- | --- | --- | --- | --- | --- | --- | --- | --- |
| -0.4 | 0.000 | 0.000 | 0.000 | 0.000 | 0.000 | 0.000 | 0.000 | 0.000 | 0.000 | 5.52 | 0.314 |
| -0.2 | 0.000 | 0.005 | 0.000 | 0.000 | 0.000 | 0.007 | 0.002 | 0.000 | 0.000 | 20.1 | 1.14 |
| 0.0 | 0.000 | 0.027 | 0.000 | 0.000 | 0.000 | 0.034 | 0.009 | 0.000 | 0.000 | 47 | 2.65 |
| 0.2 | 0.001 | 0.047 | 0.000 | 0.000 | 0.000 | 0.057 | 0.016 | 0.000 | 0.000 | 79.3 | 4.45 |
| 0.4 | 0.002 | 0.077 | 0.000 | 0.000 | 0.000 | 0.085 | 0.024 | 0.000 | 0.001 | 105 | 5.87 |
| 0.6 | 0.002 | 0.087 | 0.000 | 0.001 | 0.000 | 0.092 | 0.026 | 0.000 | 0.001 | 111 | 6.14 |
| 0.8 | 0.001 | 0.065 | 0.000 | 0.000 | 0.000 | 0.062 | 0.020 | 0.001 | 0.000 | 97.5 | 5.27 |
| 1.0 | 0.001 | 0.061 | 0.000 | 0.000 | 0.000 | 0.048 | 0.018 | 0.001 | 0.000 | 80.3 | 4.23 |
| 1.2 | 0.001 | 0.063 | 0.000 | 0.000 | 0.000 | 0.042 | 0.017 | 0.001 | 0.000 | 66.8 | 3.43 |
| 1.4 | 0.001 | 0.055 | 0.000 | 0.000 | 0.000 | 0.032 | 0.014 | 0.001 | 0.000 | 52.9 | 2.64 |
| 1.6 | 0.000 | 0.038 | 0.000 | 0.000 | 0.000 | 0.018 | 0.008 | 0.000 | 0.000 | 39.2 | 1.89 |
| 1.8 | 0.000 | 0.043 | 0.000 | 0.000 | 0.000 | 0.015 | 0.008 | 0.000 | 0.000 | 30 | 1.38 |
| 2.0 | 0.000 | 0.040 | 0.000 | 0.000 | 0.000 | 0.013 | 0.006 | 0.000 | 0.000 | 21.8 | 0.978 |
| 2.2 | 0.000 | 0.013 | 0.000 | 0.000 | 0.000 | 0.004 | 0.002 | 0.000 | 0.000 | 12.1 | 0.529 |
| 2.4 | 0.000 | 0.002 | 0.000 | 0.000 | 0.000 | 0.000 | 0.000 | 0.000 | 0.000 | 6.99 | 0.204 |
| 2.6 | 0.000 | 0.011 | 0.000 | 0.000 | 0.000 | 0.000 | 0.000 | 0.000 | 0.000 | 17.4 | 0.156 |
| 2.8 | 0.000 | 0.170 | 0.000 | 0.001 | 0.000 | 0.000 | 0.000 | 0.000 | 0.001 | 58.9 | 0.423 |
| 3.0 | 0.000 | 0.791 | 0.000 | 0.004 | 0.002 | 0.001 | 0.002 | 0.002 | 0.003 | 135 | 0.973 |
| 3.2 | 0.000 | 1.458 | 0.001 | 0.009 | 0.004 | 0.002 | 0.003 | 0.004 | 0.006 | 212 | 1.58 |
| 3.4 | 0.000 | 1.536 | 0.001 | 0.011 | 0.005 | 0.002 | 0.004 | 0.008 | 0.008 | 254 | 2.02 |
| 3.6 | 0.000 | 1.331 | 0.001 | 0.012 | 0.005 | 0.002 | 0.007 | 0.013 | 0.008 | 260 | 2.31 |
| 3.8 | 0.000 | 1.139 | 0.002 | 0.012 | 0.004 | 0.003 | 0.011 | 0.016 | 0.008 | 251 | 2.55 |
| 4.0 | 0.001 | 0.957 | 0.002 | 0.012 | 0.003 | 0.004 | 0.017 | 0.016 | 0.006 | 241 | 2.85 |
| 4.2 | 0.001 | 0.895 | 0.003 | 0.012 | 0.003 | 0.005 | 0.027 | 0.015 | 0.005 | 237 | 3.25 |
| 4.4 | 0.002 | 0.843 | 0.003 | 0.010 | 0.003 | 0.005 | 0.041 | 0.016 | 0.004 | 235 | 3.66 |
| 4.6 | 0.003 | 0.730 | 0.002 | 0.008 | 0.003 | 0.004 | 0.052 | 0.014 | 0.003 | 219 | 3.79 |
| 4.8 | 0.004 | 0.631 | 0.001 | 0.006 | 0.003 | 0.004 | 0.054 | 0.011 | 0.002 | 183 | 3.4 |
| 5.0 | 0.002 | 0.375 | 0.000 | 0.003 | 0.001 | 0.004 | 0.034 | 0.006 | 0.001 | 132 | 2.61 |
| 5.2 | 0.001 | 0.223 | 0.000 | 0.002 | 0.001 | 0.004 | 0.023 | 0.003 | 0.001 | 87.5 | 1.85 |
| 5.4 | 0.001 | 0.187 | 0.000 | 0.001 | 0.000 | 0.003 | 0.021 | 0.002 | 0.001 | 57 | 1.26 |
| 5.6 | 0.000 | 0.079 | 0.000 | 0.000 | 0.000 | 0.001 | 0.010 | 0.001 | 0.000 | 31.5 | 0.706 |
| 5.8 | 0.000 | 0.012 | 0.000 | 0.000 | 0.000 | 0.000 | 0.002 | 0.000 | 0.000 | 13.2 | 0.325 |
| 6.0 | 0.000 | 0.001 | 0.000 | 0.000 | 0.000 | 0.001 | 0.000 | 0.000 | 0.000 | 9.07 | 0.374 |
| 6.2 | 0.001 | 0.013 | 0.000 | 0.000 | 0.000 | 0.008 | 0.000 | 0.000 | 0.000 | 21.8 | 1.09 |
| 6.4 | 0.003 | 0.050 | 0.000 | 0.001 | 0.000 | 0.030 | 0.002 | 0.000 | 0.000 | 50.9 | 2.58 |
| 6.6 | 0.006 | 0.111 | 0.000 | 0.001 | 0.000 | 0.069 | 0.004 | 0.000 | 0.000 | 87.3 | 4.45 |
| 6.8 | 0.008 | 0.141 | 0.000 | 0.002 | 0.000 | 0.091 | 0.005 | 0.000 | 0.000 | 116 | 5.95 |
| 7.0 | 0.007 | 0.147 | 0.000 | 0.002 | 0.000 | 0.095 | 0.005 | 0.000 | 0.000 | 133 | 6.89 |
| 7.2 | 0.008 | 0.181 | 0.000 | 0.002 | 0.000 | 0.120 | 0.006 | 0.000 | 0.000 | 135 | 7.07 |
| 7.4 | 0.006 | 0.149 | 0.000 | 0.002 | 0.000 | 0.101 | 0.004 | 0.000 | 0.000 | 107 | 5.63 |
| 7.6 | 0.002 | 0.038 | 0.000 | 0.000 | 0.000 | 0.027 | 0.001 | 0.000 | 0.000 | 56.4 | 2.97 |
| 7.8 | 0.000 | 0.002 | 0.000 | 0.000 | 0.000 | 0.002 | 0.000 | 0.000 | 0.000 | 18 | 0.951 |
| 11.2 | 0.000 | 0.000 | 0.000 | 0.008 | 0.000 | 0.000 | 0.000 | 0.000 | 0.000 | 88.2 | 1.03 |
| 11.4 | 0.000 | 0.001 | 0.000 | 0.179 | 0.000 | 0.000 | 0.000 | 0.000 | 0.000 | 320 | 3.76 |
| 11.6 | 0.001 | 0.005 | 0.000 | 0.866 | 0.000 | 0.000 | 0.000 | 0.000 | 0.000 | 737 | 8.65 |
| 11.8 | 0.003 | 0.010 | 0.000 | 1.666 | 0.000 | 0.000 | 0.000 | 0.000 | 0.000 | 1120 | 13.2 |
| 12.0 | 0.003 | 0.011 | 0.000 | 1.871 | 0.000 | 0.000 | 0.000 | 0.000 | 0.000 | 1140 | 13.3 |
| 12.2 | 0.002 | 0.005 | 0.000 | 0.817 | 0.000 | 0.000 | 0.000 | 0.000 | 0.000 | 736 | 8.64 |
| 12.4 | 0.000 | 0.001 | 0.000 | 0.096 | 0.000 | 0.000 | 0.000 | 0.000 | 0.000 | 292 | 3.42 |
| 12.6 | 0.000 | 0.000 | 0.000 | 0.003 | 0.000 | 0.000 | 0.000 | 0.000 | 0.000 | 68.3 | 0.802 |
| 19.8 | 0.001 | 0.000 | 0.000 | 0.000 | 0.000 | 0.000 | 0.000 | 0.011 | 0.000 | 567 | 7.61 |
| 20.0 | 0.021 | 0.001 | 0.000 | 0.000 | 0.000 | 0.000 | 0.000 | 0.236 | 0.000 | 2130 | 28.5 |
| 20.2 | 0.097 | 0.003 | 0.000 | 0.000 | 0.000 | 0.000 | 0.000 | 1.252 | 0.000 | 5090 | 67.9 |
| 20.4 | 0.118 | 0.005 | 0.000 | 0.000 | 0.000 | 0.000 | 0.001 | 2.548 | 0.000 | 8160 | 108 |
| 20.6 | 0.047 | 0.004 | 0.000 | 0.000 | 0.000 | 0.000 | 0.000 | 3.217 | 0.000 | 8900 | 118 |
| 20.8 | 0.009 | 0.001 | 0.000 | 0.000 | 0.000 | 0.000 | 0.000 | 1.872 | 0.000 | 6400 | 84.6 |
| 21.0 | 0.001 | 0.000 | 0.000 | 0.000 | 0.000 | 0.000 | 0.000 | 0.323 | 0.000 | 2880 | 38 |
| 21.2 | 0.000 | 0.000 | 0.000 | 0.000 | 0.000 | 0.000 | 0.000 | 0.013 | 0.000 | 776 | 10.2 |
| 23.2 | 0.009 | 0.000 | 0.000 | 0.000 | 0.000 | 0.000 | 0.000 | 0.001 | 0.000 | 230 | 4.61 |
| 23.4 | 0.203 | 0.001 | 0.000 | 0.000 | 0.000 | 0.001 | 0.001 | 0.018 | 0.001 | 817 | 16.4 |
| 23.6 | 1.019 | 0.003 | 0.001 | 0.001 | 0.000 | 0.004 | 0.007 | 0.091 | 0.003 | 1750 | 35.2 |
| 23.8 | 1.715 | 0.005 | 0.002 | 0.001 | 0.000 | 0.008 | 0.013 | 0.139 | 0.004 | 2320 | 46.9 |
| 24.0 | 1.302 | 0.003 | 0.002 | 0.001 | 0.000 | 0.010 | 0.010 | 0.082 | 0.002 | 1940 | 39.4 |
| 24.2 | 0.344 | 0.001 | 0.001 | 0.000 | 0.000 | 0.004 | 0.002 | 0.015 | 0.000 | 1000 | 20.6 |
| 24.4 | 0.024 | 0.000 | 0.000 | 0.000 | 0.000 | 0.000 | 0.000 | 0.001 | 0.000 | 315 | 6.52 |
| 28.4 | 0.000 | 0.000 | 0.001 | 0.000 | 0.000 | 0.000 | 0.000 | 0.000 | 0.000 | 46.3 | 1.84 |
| 28.6 | 0.000 | 0.000 | 0.031 | 0.000 | 0.000 | 0.000 | 0.000 | 0.000 | 0.000 | 194 | 7.72 |
| 28.8 | 0.000 | 0.000 | 0.227 | 0.000 | 0.000 | 0.000 | 0.000 | 0.000 | 0.000 | 507 | 20.1 |
| 29.0 | 0.001 | 0.000 | 0.523 | 0.000 | 0.000 | 0.000 | 0.000 | 0.000 | 0.000 | 862 | 34.3 |
| 29.2 | 0.001 | 0.000 | 0.709 | 0.000 | 0.000 | 0.000 | 0.000 | 0.000 | 0.000 | 958 | 38.1 |
| 29.4 | 0.001 | 0.000 | 0.351 | 0.000 | 0.000 | 0.000 | 0.000 | 0.000 | 0.000 | 667 | 26.5 |
| 29.6 | 0.000 | 0.000 | 0.042 | 0.000 | 0.000 | 0.000 | 0.000 | 0.000 | 0.000 | 278 | 11.1 |
| 29.8 | 0.000 | 0.000 | 0.001 | 0.000 | 0.000 | 0.000 | 0.000 | 0.000 | 0.000 | 67.2 | 2.67 |

The peaks at 1.5 keV are below. A peak's place in LAK is the energy that has the same share of the electrons above it.

| Phase | Binding energy (eV) | In LAK (eV) | Height (b/eV per atom) | Made of |
| --- | --- | --- | --- | --- |
| KSnF3 | 0.5 ± <0.1 | 0.5 | 112 | Sn s 66%, Sn p 20% |
| KSnF3 | 3.6 ± 0.1 | 3.7 | 260 | F p 75%, Sn d 17% |
| KSnF3 | 7.1 ± <0.1 | 7.1 | 137 | Sn s 69%, F p 17% |
| KSnF3 | 11.9 ± 0.2 | 12.1 | 1190 | K p 100% |
| KSnF3 | 20.5 ± 0.3 | 20.8 | 8950 | Sn d 99% |
| KSnF3 | 23.8 ± 0.7 | 24.5 | 2320 | F s 84%, Sn d 15% |
| KSnF3 | 29.1 ± 0.5 | 29.6 | 960 | K s 100% |

### KMgF3, a competing phase

In r²SCAN, on a 7×7×7 mesh, the highest filled level is at -0.3640 eV. The settings and the last cycles are below, and then, as a sample of VASP's projections, those of the highest filled band at the first k-point. The atoms are 3 F, 1 Mg, 1 K, in that order.

```
ENCUT = 500
ISMEAR = 0
SIGMA = 0.03
METAGGA = R2SCAN
LORBIT = 1
RWIGS = 0.85 1.41 1.45

       N       E                     dE             d eps       ncg     rms          rms(c)
DAV:   5    -0.398923736815E+02   -0.15769E-04   -0.47679E-05  1632   0.424E-02    0.513E-02
DAV:   6    -0.398923714598E+02    0.22217E-05   -0.24118E-06  1536   0.262E-02
   1 F= -.39892371E+02 E0= -.39892371E+02  d E =-.123191E-42

band    16 # energy   -0.64765493 # occ.  2.00000000
ion      s     py     pz     px    dxy    dyz    dz2    dxz  x2-y2    tot
    1  0.000  0.000  0.266  0.000  0.000  0.000  0.000  0.000  0.000  0.266
    2  0.000  0.000  0.261  0.000  0.000  0.000  0.000  0.000  0.000  0.261
    3  0.000  0.000  0.266  0.000  0.000  0.000  0.000  0.000  0.000  0.266
    4  0.000  0.000  0.012  0.000  0.000  0.000  0.000  0.000  0.000  0.012
    5  0.000  0.000  0.011  0.000  0.000  0.000  0.000  0.000  0.000  0.011
tot    0.000  0.000  0.816  0.000  0.000  0.000  0.000  0.000  0.000  0.816
```

In LAK, on a 7×7×7 mesh, the highest filled level is at -0.3641 eV. The settings and the last cycles are below, and then, as a sample of VASP's projections, those of the highest filled band at the first k-point. The atoms are 3 F, 1 Mg, 1 K, in that order.

```
ENCUT = 500
ISMEAR = 0
SIGMA = 0.03
METAGGA = LAK
LORBIT = 1
RWIGS = 0.85 1.41 1.45

       N       E                     dE             d eps       ncg     rms          rms(c)
DAV:   6    -0.235251462608E+02   -0.15154E-04   -0.13136E-05  1824   0.362E-02    0.781E-03
DAV:   7    -0.235251479905E+02   -0.17297E-05   -0.22854E-06  1456   0.192E-02
   1 F= -.23525148E+02 E0= -.23525148E+02  d E =-.387424E-33

band    16 # energy   -0.65747469 # occ.  2.00000000
ion      s     py     pz     px    dxy    dyz    dz2    dxz  x2-y2    tot
    1  0.000  0.000  0.266  0.000  0.000  0.000  0.000  0.000  0.000  0.266
    2  0.000  0.000  0.259  0.000  0.000  0.000  0.000  0.000  0.000  0.259
    3  0.000  0.000  0.266  0.000  0.000  0.000  0.000  0.000  0.000  0.266
    4  0.000  0.000  0.012  0.000  0.000  0.000  0.000  0.000  0.000  0.012
    5  0.000  0.000  0.012  0.000  0.000  0.000  0.000  0.000  0.000  0.012
tot    0.000  0.000  0.815  0.000  0.000  0.000  0.000  0.000  0.000  0.815
```

The filled states of r²SCAN, per eV and atom, summed from VASP's projections with a Gaussian of standard deviation 0.15 eV, and the two spectra in barns per eV and atom, are below. Rows with next to no filled states are left out.

| Binding energy (eV) | F s | F p | Mg s | Mg p | Mg d | K s | K p | K d | At 1.5 keV | At 6 keV |
| --- | --- | --- | --- | --- | --- | --- | --- | --- | --- | --- |
| -0.4 | 0.000 | 0.004 | 0.000 | 0.000 | 0.000 | 0.000 | 0.000 | 0.000 | 8.19 | 0.045 |
| -0.2 | 0.000 | 0.085 | 0.000 | 0.000 | 0.000 | 0.000 | 0.000 | 0.000 | 31.9 | 0.177 |
| 0.0 | 0.000 | 0.447 | 0.000 | 0.001 | 0.001 | 0.000 | 0.001 | 0.001 | 82.3 | 0.461 |
| 0.2 | 0.000 | 1.034 | 0.000 | 0.003 | 0.005 | 0.000 | 0.004 | 0.003 | 148 | 0.842 |
| 0.4 | 0.001 | 1.513 | 0.000 | 0.008 | 0.011 | 0.000 | 0.009 | 0.006 | 196 | 1.13 |
| 0.6 | 0.001 | 1.378 | 0.001 | 0.008 | 0.013 | 0.000 | 0.008 | 0.006 | 202 | 1.19 |
| 0.8 | 0.001 | 1.087 | 0.002 | 0.005 | 0.016 | 0.001 | 0.009 | 0.006 | 184 | 1.12 |
| 1.0 | 0.001 | 1.045 | 0.003 | 0.006 | 0.037 | 0.001 | 0.011 | 0.007 | 170 | 1.07 |
| 1.2 | 0.001 | 0.959 | 0.003 | 0.010 | 0.055 | 0.002 | 0.014 | 0.005 | 162 | 1.08 |
| 1.4 | 0.002 | 0.890 | 0.004 | 0.019 | 0.053 | 0.002 | 0.019 | 0.003 | 160 | 1.13 |
| 1.6 | 0.002 | 0.926 | 0.005 | 0.033 | 0.052 | 0.004 | 0.021 | 0.003 | 159 | 1.17 |
| 1.8 | 0.002 | 0.892 | 0.005 | 0.054 | 0.043 | 0.005 | 0.015 | 0.003 | 149 | 1.1 |
| 2.0 | 0.001 | 0.740 | 0.003 | 0.072 | 0.028 | 0.003 | 0.009 | 0.003 | 125 | 0.905 |
| 2.2 | 0.000 | 0.508 | 0.003 | 0.072 | 0.011 | 0.001 | 0.006 | 0.002 | 93.7 | 0.671 |
| 2.4 | 0.000 | 0.311 | 0.006 | 0.050 | 0.004 | 0.000 | 0.004 | 0.001 | 68.7 | 0.536 |
| 2.6 | 0.001 | 0.239 | 0.019 | 0.031 | 0.005 | 0.000 | 0.002 | 0.001 | 58.4 | 0.567 |
| 2.8 | 0.001 | 0.269 | 0.037 | 0.027 | 0.006 | 0.000 | 0.001 | 0.001 | 59.1 | 0.693 |
| 3.0 | 0.001 | 0.263 | 0.050 | 0.019 | 0.006 | 0.000 | 0.000 | 0.001 | 58.4 | 0.764 |
| 3.2 | 0.001 | 0.195 | 0.045 | 0.011 | 0.004 | 0.000 | 0.000 | 0.001 | 49.6 | 0.694 |
| 3.4 | 0.001 | 0.120 | 0.032 | 0.006 | 0.001 | 0.000 | 0.000 | 0.000 | 35.9 | 0.529 |
| 3.6 | 0.000 | 0.075 | 0.023 | 0.003 | 0.000 | 0.000 | 0.000 | 0.000 | 22.8 | 0.35 |
| 3.8 | 0.000 | 0.033 | 0.011 | 0.001 | 0.000 | 0.000 | 0.000 | 0.000 | 12.1 | 0.191 |
| 4.0 | 0.000 | 0.007 | 0.003 | 0.000 | 0.000 | 0.000 | 0.000 | 0.000 | 4.83 | 0.078 |
| 4.2 | 0.000 | 0.000 | 0.000 | 0.000 | 0.000 | 0.000 | 0.000 | 0.000 | 1.32 | 0.0215 |
| 8.6 | 0.000 | 0.000 | 0.000 | 0.000 | 0.000 | 0.000 | 0.002 | 0.000 | 97.5 | 1.14 |
| 8.8 | 0.000 | 0.000 | 0.000 | 0.000 | 0.000 | 0.000 | 0.122 | 0.000 | 421 | 4.94 |
| 9.0 | 0.003 | 0.006 | 0.000 | 0.000 | 0.000 | 0.000 | 1.240 | 0.000 | 1020 | 11.9 |
| 9.2 | 0.007 | 0.016 | 0.000 | 0.001 | 0.001 | 0.000 | 2.668 | 0.000 | 1370 | 16.1 |
| 9.4 | 0.004 | 0.010 | 0.000 | 0.000 | 0.001 | 0.000 | 1.309 | 0.000 | 1040 | 12.2 |
| 9.6 | 0.000 | 0.001 | 0.000 | 0.000 | 0.000 | 0.000 | 0.151 | 0.000 | 445 | 5.22 |
| 9.8 | 0.000 | 0.000 | 0.000 | 0.000 | 0.000 | 0.000 | 0.004 | 0.000 | 107 | 1.26 |
| 20.2 | 0.012 | 0.000 | 0.000 | 0.000 | 0.000 | 0.000 | 0.000 | 0.000 | 246 | 5.22 |
| 20.4 | 0.272 | 0.000 | 0.000 | 0.003 | 0.008 | 0.000 | 0.000 | 0.000 | 834 | 17.7 |
| 20.6 | 1.337 | 0.000 | 0.001 | 0.022 | 0.029 | 0.000 | 0.001 | 0.000 | 1650 | 35 |
| 20.8 | 1.728 | 0.000 | 0.007 | 0.037 | 0.023 | 0.001 | 0.002 | 0.001 | 1990 | 42.3 |
| 21.0 | 1.015 | 0.000 | 0.018 | 0.018 | 0.007 | 0.002 | 0.002 | 0.000 | 1570 | 33.4 |
| 21.2 | 0.473 | 0.000 | 0.016 | 0.005 | 0.002 | 0.002 | 0.001 | 0.000 | 874 | 18.6 |
| 21.4 | 0.090 | 0.000 | 0.004 | 0.001 | 0.000 | 0.001 | 0.000 | 0.000 | 344 | 7.35 |
| 21.6 | 0.004 | 0.000 | 0.000 | 0.000 | 0.000 | 0.000 | 0.000 | 0.000 | 90.1 | 1.93 |
| 26.0 | 0.000 | 0.000 | 0.000 | 0.000 | 0.000 | 0.018 | 0.000 | 0.000 | 279 | 11.1 |
| 26.2 | 0.000 | 0.000 | 0.000 | 0.000 | 0.000 | 0.325 | 0.000 | 0.000 | 760 | 30.2 |
| 26.4 | 0.001 | 0.000 | 0.000 | 0.000 | 0.000 | 0.983 | 0.000 | 0.000 | 1120 | 44.5 |
| 26.6 | 0.001 | 0.000 | 0.000 | 0.000 | 0.000 | 0.512 | 0.000 | 0.000 | 891 | 35.4 |
| 26.8 | 0.000 | 0.000 | 0.000 | 0.000 | 0.000 | 0.046 | 0.000 | 0.000 | 384 | 15.3 |
| 27.0 | 0.000 | 0.000 | 0.000 | 0.000 | 0.000 | 0.001 | 0.000 | 0.000 | 89.6 | 3.56 |

The peaks at 1.5 keV are below. A peak's place in LAK is the energy that has the same share of the electrons above it.

| Phase | Binding energy (eV) | In LAK (eV) | Height (b/eV per atom) | Made of |
| --- | --- | --- | --- | --- |
| KMgF3 | 0.5 ± <0.1 | 0.5 | 204 | F p 96% |
| KMgF3 | 9.2 ± 0.1 | 9.3 | 1370 | K p 99% |
| KMgF3 | 20.8 ± 0.6 | 21.4 | 1990 | F s 100% |
| KMgF3 | 26.4 ± 0.4 | 26.8 | 1120 | K s 100% |

### KZnF3, a competing phase

In r²SCAN, on a 7×7×7 mesh, the highest filled level is at 1.1405 eV. The settings and the last cycles are below, and then, as a sample of VASP's projections, those of the highest filled band at the first k-point. The atoms are 3 F, 1 K, 1 Zn, in that order.

```
ENCUT = 500
ISMEAR = 0
SIGMA = 0.03
METAGGA = R2SCAN
LORBIT = 1
RWIGS = 0.85 1.45 1.22

       N       E                     dE             d eps       ncg     rms          rms(c)
DAV:   6    -0.408527956394E+02    0.24394E-04   -0.27329E-06  1440   0.407E-02    0.817E-03
DAV:   7    -0.408527942051E+02    0.14344E-05   -0.15468E-06  1056   0.198E-02
   1 F= -.40852794E+02 E0= -.40852794E+02  d E =-.971413E-17

band    21 # energy   -0.77439764 # occ.  2.00000000
ion      s     py     pz     px    dxy    dyz    dz2    dxz  x2-y2    tot
    1  0.000  0.000  0.285  0.000  0.000  0.000  0.000  0.000  0.000  0.285
    2  0.000  0.000  0.285  0.000  0.000  0.000  0.000  0.000  0.000  0.285
    3  0.000  0.000  0.217  0.000  0.000  0.000  0.000  0.000  0.000  0.217
    4  0.000  0.000  0.011  0.000  0.000  0.000  0.000  0.000  0.000  0.011
    5  0.000  0.000  0.004  0.000  0.000  0.000  0.000  0.000  0.000  0.004
tot    0.000  0.000  0.801  0.000  0.000  0.000  0.000  0.000  0.000  0.801
```

In LAK, on a 7×7×7 mesh, the highest filled level is at 1.1918 eV. The settings and the last cycles are below, and then, as a sample of VASP's projections, those of the highest filled band at the first k-point. The atoms are 3 F, 1 K, 1 Zn, in that order.

```
ENCUT = 500
ISMEAR = 0
SIGMA = 0.03
METAGGA = LAK
LORBIT = 1
RWIGS = 0.85 1.45 1.22

       N       E                     dE             d eps       ncg     rms          rms(c)
DAV:   7    -0.444316316539E+01   -0.11105E-04   -0.14447E-06  1104   0.339E-02    0.251E-03
DAV:   8    -0.444316622743E+01   -0.30620E-05   -0.36207E-07  1328   0.274E-02
   1 F= -.44431662E+01 E0= -.44431662E+01  d E =-.123866E-36

band    21 # energy   -0.74629290 # occ.  2.00000000
ion      s     py     pz     px    dxy    dyz    dz2    dxz  x2-y2    tot
    1  0.000  0.000  0.284  0.000  0.000  0.000  0.000  0.000  0.000  0.284
    2  0.000  0.000  0.284  0.000  0.000  0.000  0.000  0.000  0.000  0.284
    3  0.000  0.000  0.217  0.000  0.000  0.000  0.000  0.000  0.000  0.217
    4  0.000  0.000  0.011  0.000  0.000  0.000  0.000  0.000  0.000  0.011
    5  0.000  0.000  0.004  0.000  0.000  0.000  0.000  0.000  0.000  0.004
tot    0.000  0.000  0.800  0.000  0.000  0.000  0.000  0.000  0.000  0.800
```

The filled states of r²SCAN, per eV and atom, summed from VASP's projections with a Gaussian of standard deviation 0.15 eV, and the two spectra in barns per eV and atom, are below. Rows with next to no filled states are left out.

| Binding energy (eV) | F s | F p | K s | K p | K d | Zn s | Zn p | Zn d | At 1.5 keV | At 6 keV |
| --- | --- | --- | --- | --- | --- | --- | --- | --- | --- | --- |
| -0.4 | 0.000 | 0.003 | 0.000 | 0.000 | 0.000 | 0.000 | 0.000 | 0.003 | 23.6 | 0.118 |
| -0.2 | 0.000 | 0.044 | 0.000 | 0.000 | 0.000 | 0.000 | 0.000 | 0.043 | 65.6 | 0.33 |
| 0.0 | 0.000 | 0.116 | 0.000 | 0.000 | 0.000 | 0.000 | 0.001 | 0.114 | 115 | 0.591 |
| 0.2 | 0.001 | 0.109 | 0.000 | 0.000 | 0.000 | 0.000 | 0.002 | 0.111 | 153 | 0.809 |
| 0.4 | 0.001 | 0.150 | 0.000 | 0.000 | 0.000 | 0.001 | 0.004 | 0.156 | 179 | 0.977 |
| 0.6 | 0.001 | 0.147 | 0.000 | 0.000 | 0.000 | 0.001 | 0.004 | 0.152 | 190 | 1.07 |
| 0.8 | 0.002 | 0.148 | 0.000 | 0.000 | 0.000 | 0.002 | 0.005 | 0.155 | 184 | 1.09 |
| 1.0 | 0.002 | 0.111 | 0.000 | 0.000 | 0.000 | 0.004 | 0.003 | 0.120 | 172 | 1.07 |
| 1.2 | 0.002 | 0.117 | 0.000 | 0.000 | 0.000 | 0.003 | 0.003 | 0.105 | 200 | 1.24 |
| 1.4 | 0.002 | 0.331 | 0.000 | 0.001 | 0.000 | 0.004 | 0.005 | 0.163 | 329 | 1.91 |
| 1.6 | 0.003 | 1.036 | 0.000 | 0.003 | 0.003 | 0.004 | 0.007 | 0.343 | 571 | 3.15 |
| 1.8 | 0.002 | 1.660 | 0.001 | 0.009 | 0.006 | 0.002 | 0.005 | 0.606 | 827 | 4.47 |
| 2.0 | 0.003 | 1.730 | 0.002 | 0.013 | 0.008 | 0.005 | 0.004 | 0.768 | 924 | 5.08 |
| 2.2 | 0.005 | 1.377 | 0.002 | 0.013 | 0.007 | 0.009 | 0.005 | 0.549 | 798 | 4.56 |
| 2.4 | 0.005 | 0.844 | 0.002 | 0.011 | 0.003 | 0.006 | 0.007 | 0.308 | 585 | 3.47 |
| 2.6 | 0.006 | 0.508 | 0.002 | 0.008 | 0.002 | 0.002 | 0.008 | 0.286 | 428 | 2.55 |
| 2.8 | 0.004 | 0.240 | 0.002 | 0.003 | 0.001 | 0.001 | 0.005 | 0.260 | 326 | 1.88 |
| 3.0 | 0.002 | 0.060 | 0.001 | 0.001 | 0.000 | 0.000 | 0.001 | 0.154 | 277 | 1.49 |
| 3.2 | 0.000 | 0.025 | 0.000 | 0.000 | 0.000 | 0.000 | 0.001 | 0.224 | 352 | 1.78 |
| 3.4 | 0.000 | 0.092 | 0.000 | 0.001 | 0.000 | 0.001 | 0.004 | 0.509 | 541 | 2.71 |
| 3.6 | 0.000 | 0.195 | 0.000 | 0.003 | 0.001 | 0.001 | 0.006 | 0.665 | 739 | 3.75 |
| 3.8 | 0.000 | 0.339 | 0.001 | 0.007 | 0.002 | 0.002 | 0.008 | 0.817 | 856 | 4.44 |
| 4.0 | 0.000 | 0.509 | 0.001 | 0.012 | 0.003 | 0.001 | 0.022 | 0.737 | 843 | 4.57 |
| 4.2 | 0.001 | 0.532 | 0.002 | 0.013 | 0.002 | 0.003 | 0.027 | 0.543 | 730 | 4.23 |
| 4.4 | 0.001 | 0.564 | 0.002 | 0.008 | 0.002 | 0.008 | 0.035 | 0.453 | 573 | 3.61 |
| 4.6 | 0.001 | 0.405 | 0.001 | 0.004 | 0.001 | 0.008 | 0.031 | 0.245 | 405 | 2.71 |
| 4.8 | 0.000 | 0.140 | 0.000 | 0.001 | 0.000 | 0.003 | 0.009 | 0.117 | 317 | 2.13 |
| 5.0 | 0.001 | 0.271 | 0.000 | 0.001 | 0.000 | 0.008 | 0.011 | 0.314 | 349 | 2.38 |
| 5.2 | 0.001 | 0.333 | 0.000 | 0.001 | 0.000 | 0.018 | 0.011 | 0.350 | 373 | 2.82 |
| 5.4 | 0.001 | 0.247 | 0.000 | 0.001 | 0.000 | 0.026 | 0.005 | 0.212 | 314 | 2.94 |
| 5.6 | 0.001 | 0.237 | 0.000 | 0.000 | 0.000 | 0.041 | 0.003 | 0.133 | 224 | 2.79 |
| 5.8 | 0.001 | 0.179 | 0.000 | 0.000 | 0.000 | 0.040 | 0.002 | 0.063 | 140 | 2.29 |
| 6.0 | 0.000 | 0.084 | 0.000 | 0.000 | 0.000 | 0.022 | 0.001 | 0.016 | 71 | 1.45 |
| 6.2 | 0.000 | 0.024 | 0.000 | 0.000 | 0.000 | 0.007 | 0.000 | 0.002 | 27.1 | 0.667 |
| 6.4 | 0.000 | 0.004 | 0.000 | 0.000 | 0.000 | 0.001 | 0.000 | 0.000 | 7.55 | 0.218 |
| 10.2 | 0.000 | 0.000 | 0.000 | 0.006 | 0.000 | 0.000 | 0.000 | 0.000 | 142 | 1.66 |
| 10.4 | 0.000 | 0.001 | 0.000 | 0.225 | 0.000 | 0.000 | 0.000 | 0.000 | 545 | 6.39 |
| 10.6 | 0.003 | 0.007 | 0.000 | 1.713 | 0.000 | 0.000 | 0.000 | 0.001 | 1160 | 13.6 |
| 10.8 | 0.005 | 0.013 | 0.000 | 2.645 | 0.000 | 0.000 | 0.000 | 0.001 | 1370 | 16.1 |
| 11.0 | 0.002 | 0.005 | 0.000 | 0.861 | 0.000 | 0.000 | 0.000 | 0.000 | 897 | 10.5 |
| 11.2 | 0.000 | 0.000 | 0.000 | 0.060 | 0.000 | 0.000 | 0.000 | 0.000 | 327 | 3.83 |
| 11.4 | 0.000 | 0.000 | 0.000 | 0.001 | 0.000 | 0.000 | 0.000 | 0.000 | 66.2 | 0.776 |
| 21.8 | 0.019 | 0.000 | 0.000 | 0.000 | 0.000 | 0.000 | 0.000 | 0.000 | 312 | 6.6 |
| 22.0 | 0.374 | 0.000 | 0.000 | 0.000 | 0.000 | 0.000 | 0.002 | 0.004 | 990 | 20.9 |
| 22.2 | 1.576 | 0.000 | 0.000 | 0.001 | 0.000 | 0.001 | 0.010 | 0.013 | 1820 | 38.5 |
| 22.4 | 1.684 | 0.000 | 0.001 | 0.001 | 0.000 | 0.005 | 0.012 | 0.009 | 2020 | 42.8 |
| 22.6 | 0.891 | 0.000 | 0.001 | 0.001 | 0.000 | 0.009 | 0.005 | 0.002 | 1450 | 31 |
| 22.8 | 0.328 | 0.000 | 0.001 | 0.001 | 0.000 | 0.005 | 0.001 | 0.001 | 722 | 15.5 |
| 23.0 | 0.042 | 0.000 | 0.000 | 0.000 | 0.000 | 0.001 | 0.000 | 0.000 | 248 | 5.35 |
| 23.2 | 0.001 | 0.000 | 0.000 | 0.000 | 0.000 | 0.000 | 0.000 | 0.000 | 55.4 | 1.2 |
| 27.6 | 0.000 | 0.000 | 0.033 | 0.000 | 0.000 | 0.000 | 0.000 | 0.000 | 343 | 13.6 |
| 27.8 | 0.000 | 0.000 | 0.438 | 0.000 | 0.000 | 0.000 | 0.000 | 0.000 | 844 | 33.6 |
| 28.0 | 0.001 | 0.000 | 1.000 | 0.000 | 0.000 | 0.000 | 0.000 | 0.000 | 1130 | 44.7 |
| 28.2 | 0.000 | 0.000 | 0.390 | 0.000 | 0.000 | 0.000 | 0.000 | 0.000 | 811 | 32.2 |
| 28.4 | 0.000 | 0.000 | 0.026 | 0.000 | 0.000 | 0.000 | 0.000 | 0.000 | 316 | 12.6 |

The peaks at 1.5 keV are below. A peak's place in LAK is the energy that has the same share of the electrons above it.

| Phase | Binding energy (eV) | In LAK (eV) | Height (b/eV per atom) | Made of |
| --- | --- | --- | --- | --- |
| KZnF3 | 2.0 ± <0.1 | 2.0 | 924 | Zn d 73%, F p 24% |
| KZnF3 | 3.9 ± <0.1 | 3.9 | 866 | Zn d 90% |
| KZnF3 | 5.2 ± <0.1 | 5.2 | 373 | Zn d 82%, F p 11% |
| KZnF3 | 10.8 ± 0.2 | 11.0 | 1370 | K p 99% |
| KZnF3 | 22.3 ± 0.6 | 22.9 | 2030 | F s 99% |
| KZnF3 | 28.0 ± 0.5 | 28.5 | 1130 | K s 100% |

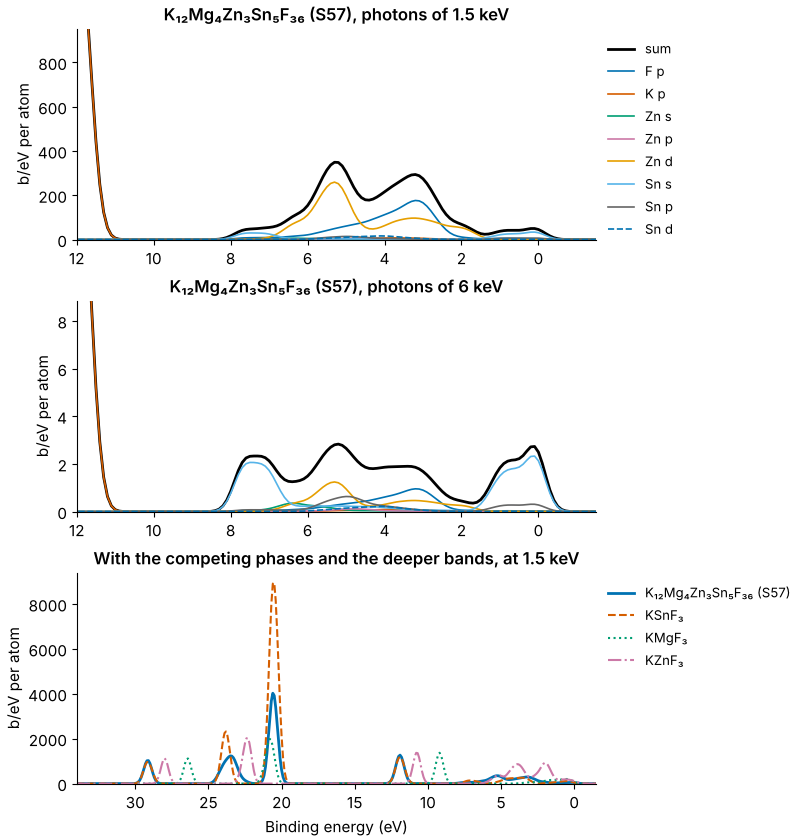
The valence photoemission of K12Mg4Zn3Sn5F36 (S57) in r²SCAN without spin–orbit coupling, by orbital at two photon energies, and beside its competing phases. Each crystal's energies are counted from its own valence top, or Fermi level if it has no gap, and lines are drawn 0.6 eV wide. The first two panels are scaled to the upper band, so a deeper peak may run off them.

### Wall times

Each is the whole time from the start to the converged result. Like runs can differ several times over from one machine to another.

```
VASP, r²SCAN, valence states, K12Mg4Zn3Sn5F36 (S57), 60 atoms, 500 eV, 4×3×3 k-points: 31.3 min on 16 virtual CPU cores (AMD EPYC)
VASP, LAK, valence states, K12Mg4Zn3Sn5F36 (S57), 60 atoms, 500 eV, 4×3×3 k-points: 37.1 min on 16 virtual CPU cores (AMD EPYC)
VASP, r²SCAN, valence states, KSnF3, 40 atoms, 500 eV, 4×3×3 k-points: 20.9 min on 16 virtual CPU cores (Intel(R) Xeon(R) Processor)
VASP, LAK, valence states, KSnF3, 40 atoms, 500 eV, 4×3×3 k-points: 61.5 min on 16 virtual CPU cores (Intel(R) Xeon(R) Processor)
VASP, r²SCAN, valence states, KMgF3, 5 atoms, 500 eV, 7×7×7 k-points: 0.23 min on 16 virtual CPU cores (AMD EPYC)
VASP, LAK, valence states, KMgF3, 5 atoms, 500 eV, 7×7×7 k-points: 0.17 min on 16 virtual CPU cores (Intel(R) Xeon(R) Processor)
VASP, r²SCAN, valence states, KZnF3, 5 atoms, 500 eV, 7×7×7 k-points: 1.1 min on 16 virtual CPU cores (Intel(R) Xeon(R) Processor)
VASP, LAK, valence states, KZnF3, 5 atoms, 500 eV, 7×7×7 k-points: 0.40 min on 16 virtual CPU cores (AMD EPYC)
```

## Adsorption of small molecules on K₁₂Mg₄Zn₃Sn₅F₃₆, polymorph S57

### Set-up

The slabs are cut from polymorph S57, as DFT relaxed it. Its indices are those of the surface energies.

The adsorption energy is E = E_both − E_slab − E_molecule, which is negative where the molecule binds. It bears on how the crystal takes to air, and on its use as a sensor or a catalyst.

The face is (010), on its best cut. It is the upper side of the (010) slab, whose other side differs and isn't searched. It is in a slab of 60 atoms whose surface cell is 7.06 by 12.12 Å at 99.8°, with one molecule in it. The sites are searched in PET-MAD, an open machine-learned potential trained on r²SCAN, with the D3 dispersion correction added. In each try the molecule is turned at random, lowered at a random place until it touches, and relaxed together with 22 of the slab's atoms. Those over 4 Å under the top are held. Water is also started split, as OH and H. A molecule counts as split if its own bonds have changed. After each try the molecule is taken away and the face relaxed again. If that lies over 0.05 eV under the clean face, the molecule has also set off a change of the face, and E_slab is the changed face's energy. A try doesn't count if it gains over 6 eV, if it only swaps an H with the slab, or if the molecule or a piece of it ends over 4.5 Å from the slab.

### The search

PET-MAD returned −305.3900 eV for the clean slab, and the following for the molecules alone.

| Molecule | Energy (eV) | Bonds (Å) |
| --- | --- | --- |
| H₂O | −15.3019 | O–H 0.96, O–H 0.96 |
| CO₂ | −24.7570 | C–O 1.16, C–O 1.16 |
| CO | −16.0395 | O–C 1.13 |
| NH₃ | −20.7768 | N–H 1.01, N–H 1.01, N–H 1.01 |

#### H₂O

The contacts are the shortest distance from each of the molecule's elements to the slab, and name the molecule's atom first. The height is its mean above the face's outermost atom.

| Started | Ended | Energy (eV) | E_slab (eV) | Adsorption energy (eV) | Its bonds (Å) | Closest contacts (Å) | Height (Å) | Face's largest move (Å) | Counts |
| --- | --- | --- | --- | --- | --- | --- | --- | --- | --- |
| split | whole | −321.2104 | −305.3900 | −0.518 | O–H 0.96, O–H 0.98 | H–F 1.70, O–F 2.64 | 0.11 | 0.45 | yes |
| whole | whole | −321.2097 | −305.3900 | −0.518 | O–H 0.96, O–H 0.98 | H–F 1.71, O–F 2.65 | 0.09 | 0.44 | yes |
| whole | whole | −321.2064 | −305.3900 | −0.514 | O–H 0.96, O–H 0.97 | H–F 1.88, O–K 2.70 | 0.07 | 0.24 | yes |
| whole | whole | −321.1904 | −305.3900 | −0.498 | O–H 0.96, O–H 0.98 | H–F 1.62, O–F 2.55 | −0.08 | 0.42 | yes |
| whole | whole | −321.1719 | −305.3900 | −0.480 | O–H 0.96, O–H 0.97 | H–F 1.95, O–F 2.79 | 0.19 | 0.50 | yes |
| whole | whole | −321.1715 | −305.3900 | −0.480 | O–H 0.97, O–H 0.97 | H–F 1.93, O–F 2.78 | 0.20 | 0.51 | yes |
| whole | whole | −321.1477 | −305.3900 | −0.456 | O–H 0.96, O–H 0.97 | H–F 1.78, O–F 2.66 | 0.60 | 0.28 | yes |
| whole | whole | −321.1471 | −305.3900 | −0.455 | O–H 0.96, O–H 0.97 | H–F 1.79, O–F 2.67 | 0.61 | 0.31 | yes |
| whole | whole | −321.1464 | −305.3900 | −0.454 | O–H 0.96, O–H 0.97 | H–F 1.79, O–F 2.66 | 0.64 | 0.34 | yes |
| whole | whole | −321.1455 | −305.3900 | −0.454 | O–H 0.96, O–H 0.97 | H–F 1.80, O–F 2.67 | 0.61 | 0.27 | yes |
| split | whole | −321.1409 | −305.3900 | −0.449 | O–H 0.96, O–H 0.97 | H–F 1.81, O–F 2.69 | 0.57 | 0.33 | yes |
| split | whole | −321.1404 | −305.3900 | −0.448 | O–H 0.96, O–H 0.97 | H–F 1.84, O–K 2.73 | 1.02 | 0.16 | yes |
| split | whole | −321.1301 | −305.3900 | −0.438 | O–H 0.96, O–H 0.97 | H–F 1.77, O–F 2.68 | 1.12 | 0.23 | yes |
| split | whole | −321.0905 | −305.3900 | −0.399 | O–H 0.96, O–H 0.97 | H–F 1.80, O–F 2.68 | 1.45 | 0.27 | yes |
| whole | whole | −321.0845 | −305.3900 | −0.393 | O–H 0.96, O–H 0.97 | H–F 1.81, O–K 2.67 | 1.43 | 0.31 | yes |
| whole | whole | −321.0810 | −305.3900 | −0.389 | O–H 0.96, O–H 0.97 | H–F 1.81, O–F 2.67 | 1.48 | 0.19 | yes |
| whole | whole | −321.0580 | −305.3900 | −0.366 | O–H 0.96, O–H 0.97 | H–F 1.93, O–F 2.81 | 0.89 | 0.15 | yes |
| split | whole | −321.0365 | −305.3900 | −0.345 | O–H 0.96, O–H 0.97 | H–F 1.75, O–F 2.68 | 1.87 | 0.32 | yes |
| whole | whole | −321.0358 | −305.3900 | −0.344 | O–H 0.96, O–H 0.97 | H–F 1.89, O–Sn 2.75 | 1.29 | 0.13 | yes |
| whole | whole | −321.0352 | −305.3900 | −0.343 | O–H 0.96, O–H 0.97 | H–F 1.85, O–Sn 2.75 | 1.35 | 0.15 | yes |
| split | whole | −320.9976 | −305.3900 | −0.306 | O–H 0.96, O–H 0.97 | H–F 1.86, O–F 2.69 | 1.25 | 0.15 | yes |
| split | split | −320.3995 | −305.3900 | 0.292 | O–H 0.96 | H–F 0.96, O–Sn 2.11 | −0.45 | 2.43 | yes |
| split | split | −320.0862 | −305.3900 | 0.606 | O–H 0.96 | H–Sn 1.67, O–Sn 1.95 | 0.62 | 0.77 | yes |
| split | split | −319.6654 | −305.3900 | 1.027 | O–H 0.96 | H–Sn 1.70, O–Sn 2.01 | 0.21 | 1.71 | yes |
| split | split | −319.6383 | −305.3900 | 1.054 | O–H 0.96 | H–Sn 1.70, O–Sn 2.02 | −0.07 | 0.69 | yes |
| split | split | −319.5923 | −305.3900 | 1.100 | O–H 0.96 | H–Sn 1.68, O–Sn 2.05 | −0.32 | 1.27 | yes |
| split | split | −319.3393 | −305.3900 | 1.353 | H–H 0.75 | O–Sn 1.87, H–K 2.78 | 0.16 | 0.56 | yes |
| split | split | −319.1803 | −305.3900 | 1.512 | H–H 0.74 | O–Sn 1.93, H–F 2.81 | 0.21 | 1.00 | yes |

#### CO₂

| Started | Ended | Energy (eV) | E_slab (eV) | Adsorption energy (eV) | Its bonds (Å) | Closest contacts (Å) | Height (Å) | Face's largest move (Å) | Counts |
| --- | --- | --- | --- | --- | --- | --- | --- | --- | --- |
| whole | whole | −330.5667 | −305.3900 | −0.420 | C–O 1.16, C–O 1.16 | C–F 2.71, O–F 2.90 | 1.45 | 0.21 | yes |
| whole | whole | −330.5555 | −305.3900 | −0.408 | C–O 1.16, C–O 1.16 | O–K 2.79, C–F 2.80 | 0.81 | 0.26 | yes |
| whole | whole | −330.5506 | −305.3900 | −0.404 | C–O 1.16, C–O 1.16 | C–F 2.80, O–K 2.87 | 1.39 | 0.24 | yes |
| whole | whole | −330.5477 | −305.3900 | −0.401 | C–O 1.16, C–O 1.16 | C–F 2.63, O–F 2.86 | 1.23 | 0.25 | yes |
| whole | whole | −330.5413 | −305.3900 | −0.394 | C–O 1.16, C–O 1.16 | C–F 2.68, O–K 2.83 | 1.61 | 0.23 | yes |
| whole | whole | −330.5387 | −305.3900 | −0.392 | C–O 1.16, C–O 1.16 | C–F 2.71, O–F 2.91 | 0.42 | 0.18 | yes |
| whole | whole | −330.5371 | −305.3900 | −0.390 | C–O 1.16, C–O 1.16 | C–F 2.74, O–K 2.76 | 1.15 | 0.27 | yes |
| whole | whole | −330.5240 | −305.3900 | −0.377 | C–O 1.16, C–O 1.16 | O–K 2.80, C–F 3.52 | 1.39 | 0.26 | yes |
| whole | whole | −330.5051 | −305.3900 | −0.358 | C–O 1.16, C–O 1.16 | O–K 2.78, C–Sn 3.74 | 1.40 | 0.31 | yes |
| whole | whole | −330.5002 | −305.3900 | −0.353 | C–O 1.16, C–O 1.16 | C–F 2.93, O–F 3.14 | 1.92 | 0.06 | yes |
| whole | whole | −330.4920 | −305.3900 | −0.345 | C–O 1.16, C–O 1.16 | C–F 2.66, O–F 2.85 | 2.16 | 0.17 | yes |
| whole | whole | −330.4620 | −305.3900 | −0.315 | C–O 1.16, C–O 1.16 | C–F 2.90, O–F 2.95 | 1.85 | 0.28 | yes |
| whole | whole | −330.4566 | −305.3900 | −0.310 | C–O 1.16, C–O 1.16 | C–F 3.11, O–F 3.14 | 2.35 | 0.10 | yes |
| whole | whole | −330.3829 | −305.3900 | −0.236 | C–O 1.16, C–O 1.16 | C–F 2.88, O–F 3.09 | 1.64 | 0.07 | yes |

#### CO

| Started | Ended | Energy (eV) | E_slab (eV) | Adsorption energy (eV) | Its bonds (Å) | Closest contacts (Å) | Height (Å) | Face's largest move (Å) | Counts |
| --- | --- | --- | --- | --- | --- | --- | --- | --- | --- |
| whole | whole | −321.6048 | −305.3900 | −0.175 | O–C 1.13 | C–K 3.09, O–F 4.20 | 1.18 | 0.27 | yes |
| whole | whole | −321.5850 | −305.3900 | −0.156 | O–C 1.13 | C–F 2.89, O–F 3.18 | 1.86 | 0.15 | yes |
| whole | whole | −321.5776 | −305.3900 | −0.148 | O–C 1.13 | C–F 2.82, O–F 3.11 | 0.85 | 0.35 | yes |
| whole | whole | −321.5635 | −305.3900 | −0.134 | O–C 1.12 | C–F 2.72, O–F 3.08 | 2.00 | 0.10 | yes |
| whole | whole | −321.5474 | −305.3900 | −0.118 | O–C 1.13 | C–F 3.30, O–F 3.53 | 2.20 | 0.04 | yes |
| whole | whole | −321.5464 | −305.3900 | −0.117 | O–C 1.13 | C–F 3.17, O–F 3.43 | 2.22 | 0.06 | yes |
| whole | whole | −321.5291 | −305.3900 | −0.100 | O–C 1.13 | C–F 3.00, O–F 3.23 | 2.00 | 0.12 | yes |
| whole | whole | −321.5068 | −305.3900 | −0.077 | O–C 1.13 | C–Sn 3.76, O–Sn 3.86 | 1.76 | 0.26 | yes |
| whole | whole | −321.5053 | −305.3900 | −0.076 | O–C 1.13 | C–F 3.53, O–F 3.96 | 1.98 | 0.12 | yes |
| whole | whole | −321.5015 | −305.3900 | −0.072 | O–C 1.13 | C–Sn 3.68, O–Sn 3.95 | 1.91 | 0.28 | yes |
| whole | whole | −321.5004 | −305.3900 | −0.071 | O–C 1.13 | C–F 2.83, O–F 3.09 | 2.58 | 0.09 | yes |
| whole | whole | −321.4911 | −305.3900 | −0.062 | O–C 1.12 | O–F 3.28, C–F 3.79 | 1.48 | 0.18 | yes |
| whole | whole | −321.4908 | −305.3900 | −0.061 | O–C 1.13 | C–F 2.90, O–F 3.10 | 1.05 | 0.05 | yes |
| whole | whole | −321.4780 | −305.3900 | −0.049 | O–C 1.13 | C–F 2.98, O–F 3.21 | 1.70 | 0.06 | yes |

#### NH₃

| Started | Ended | Energy (eV) | E_slab (eV) | Adsorption energy (eV) | Its bonds (Å) | Closest contacts (Å) | Height (Å) | Face's largest move (Å) | Counts |
| --- | --- | --- | --- | --- | --- | --- | --- | --- | --- |
| whole | whole | −326.7839 | −305.3900 | −0.617 | N–H 1.01, N–H 1.01, N–H 1.01 | H–F 2.24, N–Sn 2.45 | 0.81 | 0.39 | yes |
| whole | whole | −326.5948 | −305.3900 | −0.428 | N–H 1.01, N–H 1.01, N–H 1.01 | H–F 2.20, N–K 2.77 | 0.51 | 0.26 | yes |
| whole | whole | −326.5945 | −305.3900 | −0.428 | N–H 1.01, N–H 1.01, N–H 1.01 | H–F 2.32, N–K 2.77 | 0.50 | 0.28 | yes |
| whole | whole | −326.5901 | −305.3900 | −0.423 | N–H 1.01, N–H 1.01, N–H 1.02 | H–F 2.18, N–K 2.76 | 0.34 | 0.16 | yes |
| whole | whole | −326.5597 | −305.3900 | −0.393 | N–H 1.01, N–H 1.01, N–H 1.01 | H–F 2.33, N–K 2.82 | −0.04 | 0.15 | yes |
| whole | whole | −326.5525 | −305.3900 | −0.386 | N–H 1.01, N–H 1.01, N–H 1.01 | H–F 2.18, N–K 2.84 | 1.43 | 0.17 | yes |
| whole | whole | −326.5313 | −305.3900 | −0.365 | N–H 1.01, N–H 1.01, N–H 1.02 | H–F 2.07, N–Sn 2.69 | 0.17 | 0.48 | yes, though still falling |
| whole | whole | −326.5234 | −305.3900 | −0.357 | N–H 1.01, N–H 1.01, N–H 1.01 | H–F 2.14, N–K 2.82 | 1.11 | 0.41 | yes |
| whole | whole | −326.5217 | −305.3900 | −0.355 | N–H 1.01, N–H 1.01, N–H 1.01 | H–F 2.15, N–K 2.82 | 1.36 | 0.26 | yes |
| whole | whole | −326.5157 | −305.3900 | −0.349 | N–H 1.01, N–H 1.01, N–H 1.02 | H–F 2.11, N–K 2.83 | 1.48 | 0.28 | yes |
| whole | whole | −326.5151 | −305.3900 | −0.348 | N–H 1.01, N–H 1.01, N–H 1.02 | H–F 2.18, N–K 2.85 | 1.55 | 0.20 | yes |
| whole | whole | −326.4124 | −305.3900 | −0.246 | N–H 1.01, N–H 1.01, N–H 1.01 | H–F 2.78, N–F 3.24 | 1.20 | 0.33 | yes |
| whole | whole | −326.4044 | −305.3900 | −0.238 | N–H 1.01, N–H 1.01, N–H 1.01 | H–F 2.47, N–Sn 3.15 | 1.28 | 0.31 | yes |
| whole | whole | −326.3161 | −305.3900 | −0.149 | N–H 1.01, N–H 1.01, N–H 1.01 | H–F 2.19, N–F 3.07 | 1.60 | 0.08 | yes |

For the most strongly bound try, NH₃, E = −326.7839 − (−305.3900) − (−20.7768) = −0.617 eV. The whole search took 13 minutes on a machine with 60 CPU cores.

### The check in DFT

These lowest tries are run as they are in r²SCAN+rVV10, with a dipole correction, a 600 eV cutoff and a 2×1×1 mesh. Forces remain, since DFT relaxes nothing here and the held atoms never moved. For the clean slab VASP printed:

```
       N       E                     dE             d eps       ncg     rms          rms(c)
DAV:   1    -0.540809588757E+03   -0.54081E+03   -0.10530E+01  2056   0.279E+01    0.251E+00
DAV:   2    -0.540785989846E+03    0.23599E-01   -0.10685E+00  1888   0.150E+01    0.219E+00
DAV:   3    -0.540815461518E+03   -0.29472E-01   -0.34452E-01  2336   0.352E+00    0.186E+00
DAV:   4    -0.540818351515E+03   -0.28900E-02   -0.73485E-02  2136   0.445E+00    0.418E-01
DAV:   5    -0.540821675004E+03   -0.33235E-02   -0.49304E-02  2336   0.157E+00    0.413E-01
DAV:   6    -0.540820699456E+03    0.97555E-03   -0.39606E-03  2232   0.679E-01    0.310E-01
DAV:   7    -0.540820130781E+03    0.56868E-03   -0.21214E-03  2048   0.382E-01    0.173E-01
DAV:   8    -0.540819774536E+03    0.35624E-03   -0.15252E-03  1728   0.441E-01    0.335E-02
DAV:   9    -0.540819728378E+03    0.46159E-04   -0.79079E-04  1672   0.224E-01    0.253E-02
DAV:  10    -0.540819653292E+03    0.75086E-04   -0.70502E-05   944   0.136E-01    0.135E-02
DAV:  11    -0.540819503116E+03    0.15018E-03   -0.93740E-05  1000   0.133E-01    0.861E-03
DAV:  12    -0.540819523940E+03   -0.20825E-04   -0.54491E-05   944   0.109E-01
   1 F= -.54081952E+03 E0= -.54081952E+03  d E =-.151281E-23

  FREE ENERGIE OF THE ION-ELECTRON SYSTEM (eV)
  ---------------------------------------------------
  free  energy   TOTEN  =      -540.81952394 eV

  energy  without entropy=     -540.81952394  energy(sigma->0) =     -540.81952394

 dipolmoment           0.000000      0.000000      0.164978 electrons x Angstroem
```

With NH₃:

```
       N       E                     dE             d eps       ncg     rms          rms(c)
DAV:   1    -0.561700238269E+03   -0.56170E+03   -0.10674E+01  2120   0.270E+01    0.255E+00
DAV:   2    -0.561670511529E+03    0.29727E-01   -0.10118E+00  2000   0.146E+01    0.217E+00
DAV:   3    -0.561695905794E+03   -0.25394E-01   -0.32903E-01  2400   0.365E+00    0.183E+00
DAV:   4    -0.561697997768E+03   -0.20920E-02   -0.56385E-02  2192   0.373E+00    0.391E-01
DAV:   5    -0.561700629020E+03   -0.26313E-02   -0.44767E-02  2400   0.138E+00    0.369E-01
DAV:   6    -0.561700324431E+03    0.30459E-03   -0.35779E-03  2280   0.557E-01    0.301E-01
DAV:   7    -0.561699770341E+03    0.55409E-03   -0.14689E-03  1816   0.302E-01    0.170E-01
DAV:   8    -0.561699525471E+03    0.24487E-03   -0.11303E-03  1896   0.256E-01    0.521E-02
DAV:   9    -0.561699404929E+03    0.12054E-03   -0.23905E-04  1128   0.175E-01    0.185E-02
DAV:  10    -0.561699261844E+03    0.14309E-03   -0.15368E-04  1088   0.122E-01    0.178E-02
DAV:  11    -0.561699251138E+03    0.10706E-04   -0.69564E-05   968   0.116E-01
   1 F= -.56169925E+03 E0= -.56169925E+03  d E =-.236971E-21

  FREE ENERGIE OF THE ION-ELECTRON SYSTEM (eV)
  ---------------------------------------------------
  free  energy   TOTEN  =      -561.69925114 eV

  energy  without entropy=     -561.69925114  energy(sigma->0) =     -561.69925114

 dipolmoment           0.000000      0.000000     -0.364877 electrons x Angstroem

 POSITION                                       TOTAL-FORCE (eV/Angst)
 -----------------------------------------------------------------------------------
      2.63050      7.97601     18.93817        -0.130524      0.014501     -0.103046
      3.63391      6.94520     19.73303         0.023277     -0.152203     -0.016898
      3.33739      8.44210     20.34325        -0.015412      0.075452      0.114703
      3.47452      7.91407     19.49257         0.119267      0.093216      0.007311
      4.91082     10.01664      8.00294         0.017813     -0.019385      0.056774
      2.49785      6.65110      8.83992        -0.007205      0.003653     -0.030902
      0.31433     11.15711      9.18634        -0.021701     -0.112161     -0.034495
      0.41065      2.90199      9.58432         0.013522      0.028311      0.037928
      5.05443      7.65756      9.92953         0.010894     -0.051908     -0.027992
      3.18464     11.77092     10.35380         0.030160     -0.013628     -0.020277
     -1.56714     10.08601     10.67167        -0.021776      0.012202      0.034897
      2.80590      4.02037     10.69902         0.009891      0.019364     -0.040810
      0.78364      8.48138     11.06728         0.004709     -0.017356     -0.029788
      3.03293      6.71703     11.40211        -0.011120     -0.061747      0.115717
      0.52944      0.84362     11.42964         0.077682     -0.009246      0.121634
      5.41615      5.30059     11.79314         0.050648     -0.044708      0.050365
      3.14374      9.55228     12.19298        -0.016758      0.053290      0.046058
      0.52353      3.62972     12.33502        -0.071399      0.077585      0.144946
      2.93431      1.93238     12.39528         0.037911      0.002161      0.136290
      0.70606      6.38537     12.96895        -0.009606      0.005219      0.067421
      5.24415      0.39473     13.00839        -0.001053      0.032154      0.080939
     -1.61175     10.75513     13.35295         0.022738     -0.003388      0.172310
      5.22524      3.24335     13.71483         0.027692      0.058048      0.004050
      0.76783      9.14226     13.71657        -0.012098     -0.071204     -0.007126
      3.05074      7.52040     14.09903        -0.020553     -0.009802      0.045931
      5.40425      5.99006     14.45617        -0.023579      0.032251      0.042027
      2.76656      0.05715     14.50696        -0.025181      0.028026      0.044681
      0.49957      4.35462     14.96497        -0.021364      0.019061     -0.058670
      2.82782      2.91850     15.24562         0.028156     -0.035116     -0.096664
      5.37032      8.68318     15.30063        -0.018782     -0.008991     -0.023551
      5.13756      1.17541     15.70065         0.018405     -0.018708      0.022059
      3.14019      5.47494     15.97163         0.061940      0.018528     -0.036912
     -1.82260     11.37396     16.19660         0.025041     -0.056530     -0.064950
      0.68410      9.84250     16.37428         0.030986      0.001732      0.006599
      0.94655      1.89992     16.76807        -0.007503     -0.032309      0.025647
      3.29679      8.21209     16.80885         0.082528      0.009776     -0.067330
      5.42125      6.72350     17.15372        -0.033921      0.025685     -0.066716
      3.51603     10.51856     18.04888         0.056858     -0.045701     -0.002947
      3.46412      3.00926     17.84781        -0.039431      0.002371     -0.049186
     -0.97273     11.70446     18.81366        -0.037358      0.032497     -0.048232
      4.28532     11.19498     11.81571         0.001986     -0.030071     -0.086102
      1.90359      7.96982     12.57175         0.106222      0.110053     -0.279826
     -0.56326      4.84156     13.37317         0.031893      0.005956     -0.078917
      4.24579      7.02903     15.56314        -0.020075     -0.058691      0.091078
      0.14190      0.49527      8.71969        -0.001539     -0.023623      0.002562
      2.89049      9.24261      9.43685         0.034481      0.026040      0.010653
      0.56755      5.70688     10.25178         0.025094      0.007911     -0.008418
      5.24376      2.47472     11.09560         0.021045     -0.010020     -0.038543
      0.80861     11.18746     11.84958         0.003214     -0.013682     -0.212404
      5.48549      8.04340     12.58156        -0.052217      0.008130     -0.253762
      2.95981      4.78554     13.32281        -0.004573      0.021167     -0.075513
      0.45560      1.53718     14.15148         0.027172      0.001027      0.117169
      2.99695     10.31097     14.96220         0.004223     -0.011394      0.006056
      0.72050      7.23489     15.68349         0.019216      0.000833      0.028474
      5.36778      3.87330     16.38742        -0.061379      0.011193      0.021068
      3.11566      0.33421     17.31303        -0.051480     -0.005391      0.010530
      1.54787      2.54108     11.08827        -0.010372     -0.017587     -0.056011
      4.04632      1.61384     14.12102        -0.096155     -0.054542      0.070619
     -0.44941     10.31948     14.90667        -0.031131      0.025374      0.064208
     -0.50940      9.21376      8.99365        -0.117249      0.103368     -0.019703
      4.09349      5.74040      9.77400        -0.056074     -0.007145     -0.017572
      1.85277      3.90862     16.90196         0.033330     -0.009083      0.074611
      6.56031      0.57447     17.85573         0.051041      0.031900      0.017012
      5.04335      8.88419     17.88176        -0.060468      0.007288      0.060937
 -----------------------------------------------------------------------------------
    total drift:                                0.009621     -0.019173     -0.340531
```

For NH₃ alone:

```
  FREE ENERGIE OF THE ION-ELECTRON SYSTEM (eV)
  ---------------------------------------------------
  free  energy   TOTEN  =       -20.19720939 eV

  energy  without entropy=      -20.19720939  energy(sigma->0) =      -20.19720939
```

So E = −561.6993 − (−540.8195) − (−20.1972) = −0.683 eV, against PET-MAD's −0.617. The largest force on the molecule's atoms is 0.17 eV/Å.

With H₂O:

```
       N       E                     dE             d eps       ncg     rms          rms(c)
DAV:   1    -0.556443749167E+03   -0.55644E+03   -0.10740E+01  2144   0.270E+01    0.250E+00
DAV:   2    -0.556406294305E+03    0.37455E-01   -0.91850E-01  1968   0.143E+01    0.218E+00
DAV:   3    -0.556433519210E+03   -0.27225E-01   -0.33357E-01  2400   0.349E+00    0.194E+00
DAV:   4    -0.556434953128E+03   -0.14339E-02   -0.56778E-02  2176   0.394E+00    0.493E-01
DAV:   5    -0.556437699497E+03   -0.27464E-02   -0.53036E-02  2400   0.139E+00    0.475E-01
DAV:   6    -0.556437259136E+03    0.44036E-03   -0.44744E-03  2304   0.681E-01    0.400E-01
DAV:   7    -0.556436482092E+03    0.77704E-03   -0.18137E-03  1816   0.577E-01    0.241E-01
DAV:   8    -0.556435898819E+03    0.58327E-03   -0.35697E-03  2032   0.646E-01    0.526E-02
DAV:   9    -0.556435941171E+03   -0.42352E-04   -0.10335E-03  1792   0.348E-01    0.352E-02
DAV:  10    -0.556435779565E+03    0.16161E-03   -0.17036E-04  1128   0.172E-01    0.179E-02
DAV:  11    -0.556435665008E+03    0.11456E-03   -0.97340E-05  1024   0.116E-01    0.142E-02
DAV:  12    -0.556435661989E+03    0.30193E-05   -0.93873E-05  1016   0.121E-01
   1 F= -.55643566E+03 E0= -.55643566E+03  d E =-.441909E-16

  FREE ENERGIE OF THE ION-ELECTRON SYSTEM (eV)
  ---------------------------------------------------
  free  energy   TOTEN  =      -556.43566199 eV

  energy  without entropy=     -556.43566199  energy(sigma->0) =     -556.43566199

 dipolmoment           0.000000      0.000000      0.170042 electrons x Angstroem

 POSITION                                       TOTAL-FORCE (eV/Angst)
 -----------------------------------------------------------------------------------
      5.68741      5.65941     18.36791        -0.006101      0.017021      0.014752
      5.04886      4.58851     19.28441        -0.049402     -0.007284      0.035094
      5.86190      4.81036     18.82422         0.032859     -0.033499      0.010997
      4.91082     10.01664      8.00294         0.017625     -0.017267      0.054602
      2.49785      6.65110      8.83992        -0.011324      0.009062     -0.042560
      0.31433     11.15711      9.18634        -0.017480     -0.103465     -0.026636
      0.41065      2.90199      9.58432         0.011236      0.018427      0.032731
      5.05443      7.65756      9.92953         0.017458     -0.040661     -0.040993
      3.18464     11.77092     10.35380         0.023563     -0.011205     -0.004677
     -1.56714     10.08601     10.67167        -0.019895      0.022573      0.035817
      2.80590      4.02037     10.69902         0.010623      0.006615     -0.046517
      0.78364      8.48138     11.06728         0.005466      0.013430     -0.019703
      3.03293      6.71703     11.40211        -0.003903     -0.067950      0.074705
      0.52944      0.84362     11.42964         0.070049     -0.025300      0.126496
      5.41615      5.30059     11.79314         0.039084     -0.065145      0.004009
      3.14374      9.55228     12.19298        -0.038774      0.099613      0.034581
      0.52353      3.62972     12.33502        -0.071965      0.041050      0.107122
      2.93431      1.93238     12.39528         0.053078     -0.034699      0.115547
      0.70606      6.38537     12.96895         0.001501      0.022885      0.023850
      5.24415      0.39473     13.00839        -0.055710      0.097787      0.195497
     -1.61175     10.75513     13.35295        -0.099174      0.075141     -0.163055
      5.22524      3.24335     13.71483        -0.045367     -0.097357      0.000087
      0.76783      9.14226     13.71657         0.098365     -0.057500     -0.011904
      3.05074      7.52040     14.09903         0.053346     -0.034263      0.129509
      5.40425      5.99006     14.45617        -0.173075      0.060886      0.042318
      2.76656      0.05715     14.50696         0.064820     -0.031530      0.063896
      0.50678      4.34514     14.95451        -0.056003      0.022766     -0.117085
      2.77797      2.85313     15.22091         0.051324     -0.037893     -0.099016
      5.39663      8.67641     15.27787        -0.007905     -0.029894     -0.055264
      5.13667      1.17106     15.77357        -0.003625     -0.019208     -0.040452
      3.13039      5.48442     16.00413         0.099156      0.062834     -0.064632
     -1.80246     11.12176     16.14132        -0.005675     -0.019719     -0.046935
      0.50931      9.79429     16.46310         0.045257     -0.027394      0.025076
      0.71261      1.85541     16.74001        -0.005860     -0.054070      0.007267
      3.33116      8.38718     16.73990         0.071818      0.019846     -0.036558
      5.52087      6.77187     17.09275        -0.038829      0.021514     -0.087936
      3.31832     10.95185     17.75316         0.029794     -0.039069     -0.018070
      3.40301      2.88263     17.80824        -0.031464      0.027127     -0.050176
     -1.31334     11.80428     18.71099        -0.028941      0.006745     -0.044202
      4.28532     11.19498     11.81571         0.043196     -0.063034     -0.130801
      1.90359      7.96982     12.57175         0.171180     -0.055169     -0.211683
     -0.56326      4.84156     13.37317         0.049280      0.141309      0.001511
      4.25889      7.04748     15.61769        -0.011033     -0.051211      0.069971
      0.14190      0.49527      8.71969         0.000278     -0.019111     -0.007380
      2.89049      9.24261      9.43685         0.032100      0.015936      0.004642
      0.56755      5.70688     10.25178         0.025550      0.006205      0.010312
      5.24376      2.47472     11.09560         0.023163      0.013913     -0.046482
      0.80861     11.18746     11.84958         0.000002      0.006335     -0.299148
      5.48549      8.04340     12.58156        -0.084918     -0.077045     -0.206390
      2.95981      4.78554     13.32281        -0.009442      0.080978     -0.009116
      0.45560      1.53718     14.15148         0.005803      0.021704      0.084692
      2.95024     10.33920     14.92715         0.008945      0.003642      0.029117
      0.76779      7.21626     15.76462        -0.013125     -0.023586      0.053584
      5.31335      3.90530     16.33482        -0.010789      0.025163      0.019967
      2.90614      0.30300     17.31131        -0.028090      0.028648      0.029115
      1.54787      2.54108     11.08827        -0.016892      0.022033     -0.053806
      4.04632      1.61384     14.12102        -0.002861      0.003484      0.239139
     -0.41837     10.30533     14.84232        -0.045431      0.021117      0.013753
     -0.50940      9.21376      8.99365        -0.123516      0.082096     -0.029455
      4.09349      5.74040      9.77400        -0.053180     -0.007268      0.011736
      1.82014      3.88816     16.89256         0.013550      0.020737      0.173344
      6.24195      0.96175     18.00273         0.069498     -0.028551      0.019934
      5.09627      9.41183     17.55601        -0.069219      0.040724      0.115860
 -----------------------------------------------------------------------------------
    total drift:                               -0.004001      0.008996     -0.266644
```

For H₂O alone:

```
  FREE ENERGIE OF THE ION-ELECTRON SYSTEM (eV)
  ---------------------------------------------------
  free  energy   TOTEN  =       -15.06444121 eV

  energy  without entropy=      -15.06444121  energy(sigma->0) =      -15.06444121
```

So E = −556.4357 − (−540.8195) − (−15.0644) = −0.552 eV, against PET-MAD's −0.518. The largest force on the molecule's atoms is 0.06 eV/Å.

With CO₂:

```
       N       E                     dE             d eps       ncg     rms          rms(c)
DAV:   1    -0.566298641421E+03   -0.56630E+03   -0.10797E+01  2112   0.272E+01    0.254E+00
DAV:   2    -0.566269084853E+03    0.29557E-01   -0.11059E+00  1968   0.147E+01    0.222E+00
DAV:   3    -0.566299281266E+03   -0.30196E-01   -0.35408E-01  2432   0.355E+00    0.194E+00
DAV:   4    -0.566302428073E+03   -0.31468E-02   -0.71439E-02  2248   0.428E+00    0.380E-01
DAV:   5    -0.566305249430E+03   -0.28214E-02   -0.45152E-02  2432   0.152E+00    0.411E-01
DAV:   6    -0.566304624953E+03    0.62448E-03   -0.37699E-03  2320   0.669E-01    0.305E-01
DAV:   7    -0.566304179427E+03    0.44553E-03   -0.17117E-03  1992   0.384E-01    0.173E-01
DAV:   8    -0.566303889177E+03    0.29025E-03   -0.12447E-03  1728   0.403E-01    0.337E-02
DAV:   9    -0.566303812198E+03    0.76978E-04   -0.61744E-04  1400   0.206E-01    0.231E-02
DAV:  10    -0.566303740709E+03    0.71489E-04   -0.10596E-04  1016   0.173E-01    0.138E-02
DAV:  11    -0.566303639071E+03    0.10164E-03   -0.83697E-05   992   0.146E-01    0.794E-03
DAV:  12    -0.566303653417E+03   -0.14346E-04   -0.56676E-05   992   0.108E-01
   1 F= -.56630365E+03 E0= -.56630365E+03  d E =-.135400E-26

  FREE ENERGIE OF THE ION-ELECTRON SYSTEM (eV)
  ---------------------------------------------------
  free  energy   TOTEN  =      -566.30365342 eV

  energy  without entropy=     -566.30365342  energy(sigma->0) =     -566.30365342

 dipolmoment           0.000000      0.000000      0.050730 electrons x Angstroem

 POSITION                                       TOTAL-FORCE (eV/Angst)
 -----------------------------------------------------------------------------------
      2.57997     10.25268     20.13101        -0.022634     -0.006921     -0.117978
      3.19469      9.27879     20.26447         0.073898     -0.172229      0.094928
      1.96464     11.22738     20.00532        -0.132331      0.157888      0.063138
      4.91082     10.01664      8.00294         0.019151     -0.022322      0.058026
      2.49785      6.65110      8.83992        -0.011259      0.011142     -0.035973
      0.31433     11.15711      9.18634        -0.018992     -0.115124     -0.030303
      0.41065      2.90199      9.58432         0.009957      0.025542      0.025740
      5.05443      7.65756      9.92953         0.018809     -0.034399     -0.016976
      3.18464     11.77092     10.35380         0.025318     -0.025784     -0.017771
     -1.56714     10.08601     10.67167        -0.023395      0.008405      0.049824
      2.80590      4.02037     10.69902         0.020600      0.031542     -0.059342
      0.78364      8.48138     11.06728         0.001512     -0.001582     -0.016406
      3.03293      6.71703     11.40211        -0.005773     -0.042071      0.113795
      0.52944      0.84362     11.42964         0.071678     -0.037346      0.119634
      5.41615      5.30059     11.79314         0.040077     -0.026781      0.023817
      3.14374      9.55228     12.19298        -0.018205      0.053314      0.057049
      0.52353      3.62972     12.33502        -0.069158      0.067857      0.102939
      2.93431      1.93238     12.39528         0.031156     -0.034116      0.071037
      0.70606      6.38537     12.96895         0.001525      0.050230      0.047012
      5.24415      0.39473     13.00839        -0.015423      0.009664      0.079627
     -1.61175     10.75513     13.35295        -0.010951     -0.076779      0.008742
      5.22524      3.24335     13.71483         0.036258      0.034930      0.019484
      0.76783      9.14226     13.71657        -0.129354      0.018114      0.209401
      3.05074      7.52040     14.09903         0.023121     -0.024801      0.120326
      5.40425      5.99006     14.45617        -0.026346      0.173606     -0.055477
      2.76656      0.05715     14.50696         0.064937     -0.120307      0.083840
      0.49842      4.36014     14.95783        -0.014543      0.017208     -0.009655
      2.80225      2.88067     15.19285         0.024999     -0.011331     -0.026195
      5.21938      8.78589     15.40826        -0.007015     -0.038157     -0.018910
      5.14265      1.15766     15.70215        -0.000788     -0.022807      0.023227
      3.19142      5.39752     15.93670         0.052863      0.031255     -0.005601
     -1.77972     11.45993     16.07135         0.028004     -0.043230     -0.054457
      0.45558      9.73916     16.46167         0.041312     -0.014019      0.024552
      0.94045      1.90053     16.75737        -0.007246     -0.042565      0.043892
      3.24594      8.07175     16.88233         0.040556     -0.024556     -0.013921
      5.53686      6.79091     17.05172        -0.027244     -0.001400     -0.081576
      3.41918     10.58717     17.57977        -0.023798     -0.075807      0.060350
      3.48211      2.90258     17.78760        -0.038817      0.012980     -0.039713
     -1.15977     11.50069     18.68433         0.029450     -0.000967     -0.005135
      4.28532     11.19498     11.81571         0.009518      0.010255     -0.119811
      1.90359      7.96982     12.57175         0.084084      0.016795     -0.284389
     -0.56326      4.84156     13.37317         0.047381     -0.006125     -0.022289
      4.22195      6.98404     15.57507        -0.007214     -0.060564      0.039384
      0.14190      0.49527      8.71969        -0.001373     -0.016619      0.006214
      2.89049      9.24261      9.43685         0.029379      0.024584     -0.000043
      0.56755      5.70688     10.25178         0.025365     -0.004868     -0.000480
      5.24376      2.47472     11.09560         0.021553      0.004039     -0.025158
      0.80861     11.18746     11.84958         0.003395      0.018771     -0.254880
      5.48549      8.04340     12.58156        -0.049140     -0.026067     -0.245415
      2.95981      4.78554     13.32281        -0.018967     -0.034878     -0.097306
      0.45560      1.53718     14.15148         0.044097      0.075111      0.078460
      2.96495     10.32593     14.93165         0.007036     -0.001873     -0.011736
      0.79968      7.17998     15.76580         0.011441     -0.019163     -0.023169
      5.39883      3.88628     16.42248        -0.030826      0.016152     -0.006707
      3.03978      0.26217     17.39325        -0.007822      0.016422     -0.000198
      1.54787      2.54108     11.08827        -0.004631      0.001312     -0.020699
      4.04632      1.61384     14.12102        -0.089517      0.067160      0.097729
     -0.44792     10.35747     14.89073        -0.070563      0.023149     -0.016475
     -0.50940      9.21376      8.99365        -0.124089      0.107293     -0.029196
      4.09349      5.74040      9.77400        -0.060351     -0.037519     -0.005462
      1.88421      3.86963     16.90867         0.033244      0.002153      0.028948
      6.47766      0.60156     17.75343         0.039322      0.119005     -0.045779
      5.05025      8.94854     17.68674         0.056768      0.017204      0.063462
 -----------------------------------------------------------------------------------
    total drift:                               -0.004402     -0.018774     -0.320721
```

For CO₂ alone:

```
  FREE ENERGIE OF THE ION-ELECTRON SYSTEM (eV)
  ---------------------------------------------------
  free  energy   TOTEN  =       -25.19075556 eV

  energy  without entropy=      -25.19075556  energy(sigma->0) =      -25.19075556
```

So E = −566.3037 − (−540.8195) − (−25.1908) = −0.293 eV, against PET-MAD's −0.420. The largest force on the molecule's atoms is 0.22 eV/Å.

With H₂O, split:

```
       N       E                     dE             d eps       ncg     rms          rms(c)
DAV:   1    -0.555530042885E+03   -0.55553E+03   -0.10683E+01  2104   0.266E+01    0.252E+00
DAV:   2    -0.555502301182E+03    0.27742E-01   -0.97246E-01  1968   0.147E+01    0.214E+00
DAV:   3    -0.555530604405E+03   -0.28303E-01   -0.33780E-01  2400   0.352E+00    0.185E+00
DAV:   4    -0.555533327370E+03   -0.27230E-02   -0.77864E-02  2240   0.434E+00    0.310E-01
DAV:   5    -0.555535719799E+03   -0.23924E-02   -0.41007E-02  2400   0.165E+00    0.363E-01
DAV:   6    -0.555534964713E+03    0.75509E-03   -0.33858E-03  2184   0.644E-01    0.237E-01
DAV:   7    -0.555534757697E+03    0.20702E-03   -0.20100E-03  2112   0.318E-01    0.131E-01
DAV:   8    -0.555534519966E+03    0.23773E-03   -0.37602E-04  1304   0.304E-01    0.331E-02
DAV:   9    -0.555534464789E+03    0.55177E-04   -0.86477E-04  1624   0.180E-01    0.362E-02
DAV:  10    -0.555534459172E+03    0.56167E-05   -0.90151E-05   992   0.136E-01
   1 F= -.55553446E+03 E0= -.55553446E+03  d E =-.219658E-25

  FREE ENERGIE OF THE ION-ELECTRON SYSTEM (eV)
  ---------------------------------------------------
  free  energy   TOTEN  =      -555.53445917 eV

  energy  without entropy=     -555.53445917  energy(sigma->0) =     -555.53445917

 dipolmoment           0.000000      0.000000      0.175739 electrons x Angstroem

 POSITION                                       TOTAL-FORCE (eV/Angst)
 -----------------------------------------------------------------------------------
     -0.30996      3.19832     19.40712        -0.037183      0.044422      0.100833
      2.60045      6.36441     17.56878        -0.037423      0.042555      0.054848
     -0.06901      2.84340     18.54770        -0.057006     -0.149103     -0.086194
      4.91082     10.01664      8.00294         0.021052     -0.021563      0.062870
      2.49785      6.65110      8.83992        -0.012610      0.015291     -0.030026
      0.31433     11.15711      9.18634        -0.016058     -0.110238     -0.022812
      0.41065      2.90199      9.58432         0.014413      0.018771      0.030719
      5.05443      7.65756      9.92953         0.014556     -0.034529     -0.041792
      3.18464     11.77092     10.35380         0.022359     -0.034547     -0.003951
     -1.56714     10.08601     10.67167        -0.028465      0.023468      0.055881
      2.80590      4.02037     10.69902         0.019601      0.034898     -0.041026
      0.78364      8.48138     11.06728         0.022813      0.007093      0.005482
      3.03293      6.71703     11.40211        -0.026212     -0.042362      0.129408
      0.52944      0.84362     11.42964         0.069762     -0.049121      0.121404
      5.41615      5.30059     11.79314         0.032072     -0.031796      0.002170
      3.14374      9.55228     12.19298        -0.022580      0.077975      0.058195
      0.52353      3.62972     12.33502        -0.029913      0.070102      0.083861
      2.93431      1.93238     12.39528         0.009251     -0.050079      0.044529
      0.70606      6.38537     12.96895         0.051797      0.009191      0.036582
      5.24415      0.39473     13.00839         0.006423     -0.037907     -0.009297
     -1.61175     10.75513     13.35295        -0.129535      0.184141     -0.098844
      5.22524      3.24335     13.71483        -0.038767      0.025416     -0.099266
      0.76783      9.14226     13.71657         0.310320      0.045468      0.034171
      3.05074      7.52040     14.09903         0.122587      0.003494      0.253104
      5.40425      5.99006     14.45617        -0.301902      0.097112      0.194557
      2.76656      0.05715     14.50696        -0.107783     -0.445450      0.201131
      0.42306      4.31734     14.98119        -0.048546      0.024610     -0.128754
      2.84746      2.85870     15.22554         0.044081     -0.009642     -0.102455
      5.52421      8.65705     15.10508        -0.042118     -0.076945     -0.076052
      5.16466      1.13094     15.68421         0.027960      0.024812      0.006721
      3.27723      5.78248     16.34252         0.078588      0.008771     -0.110451
     -1.76753     10.95684     16.29401         0.006859     -0.018969     -0.030380
      0.45108      9.63943     16.54648         0.019824     -0.026405     -0.007405
      0.91751      1.59539     16.66102         0.020164      0.024529     -0.057893
      1.95069      6.70355     18.18945         0.012738     -0.004362      0.000868
      5.70789      7.06646     17.07870        -0.039444     -0.004727     -0.081026
      3.61828      8.62665     16.75621         0.038853     -0.036239     -0.059634
      3.37537      2.70633     17.92297        -0.064825      0.026505     -0.043532
      1.28284      0.12976     18.95576        -0.031631      0.022719     -0.043959
      4.28532     11.19498     11.81571         0.054373      0.045727     -0.214786
      1.90359      7.96982     12.57175         0.101698      0.003685     -0.316609
     -0.56326      4.84156     13.37317        -0.061236     -0.122748      0.104577
      4.34574      7.16576     15.56967         0.029662      0.054330      0.106413
      0.14190      0.49527      8.71969        -0.002085     -0.014877      0.002334
      2.89049      9.24261      9.43685         0.034521      0.020867     -0.005462
      0.56755      5.70688     10.25178         0.019070     -0.007856      0.001958
      5.24376      2.47472     11.09560         0.023168      0.010781     -0.006723
      0.80861     11.18746     11.84958         0.003733      0.037483     -0.305343
      5.48549      8.04340     12.58156        -0.017737     -0.092842     -0.402815
      2.95981      4.78554     13.32281         0.017754     -0.022857      0.093188
      0.45560      1.53718     14.15148        -0.048242      0.132377     -0.030754
      3.08576     10.34361     14.84579         0.020441      0.029272      0.041422
      0.82892      7.03878     15.66961        -0.007353     -0.006512      0.015706
      5.22426      3.86304     16.41457        -0.009075      0.010422      0.048774
      3.21256      0.23723     17.29844        -0.059118      0.033722      0.036184
      1.54787      2.54108     11.08827        -0.011680      0.001465     -0.014705
      4.04632      1.61384     14.12102         0.065250      0.173440      0.235930
     -0.39908     10.31651     14.84318        -0.001816      0.032204      0.092474
     -0.50940      9.21376      8.99365        -0.129738      0.092656     -0.039705
      4.09349      5.74040      9.77400        -0.034731     -0.034882     -0.008575
      1.72504      3.64559     17.06449         0.086683     -0.090569      0.132671
      6.63300      0.80714     18.12866         0.031737      0.058243      0.065245
     -1.52872      9.14733     17.64653         0.000649      0.009109      0.066015
 -----------------------------------------------------------------------------------
    total drift:                                0.014424      0.010152     -0.147680
```

So E = −555.5345 − (−540.8195) − (−15.0644) = 0.350 eV, against PET-MAD's 0.292. The largest force on the molecule's atoms is 0.18 eV/Å.

### Result

| Molecule | PET-MAD (eV) | DFT at that geometry, where checked (eV) | Closest contacts (Å) |
| --- | --- | --- | --- |
| NH₃ | −0.62 | −0.68 | H–F 2.24, N–Sn 2.45 |
| H₂O | −0.52 | −0.55 | H–F 1.70, O–F 2.64 |
| CO₂ | −0.42 | −0.29 | C–F 2.71, O–F 2.90 |
| CO | −0.18 |  | C–K 3.09, O–F 4.20 |
| H₂O, split | 0.29 | 0.35 | H–F 0.96, O–Sn 2.11 |

DFT differs from PET-MAD by −0.07, −0.03, +0.13 and +0.06 eV. The largest in size, 0.13 eV, is taken as PET-MAD's error bar for the molecules that were checked.

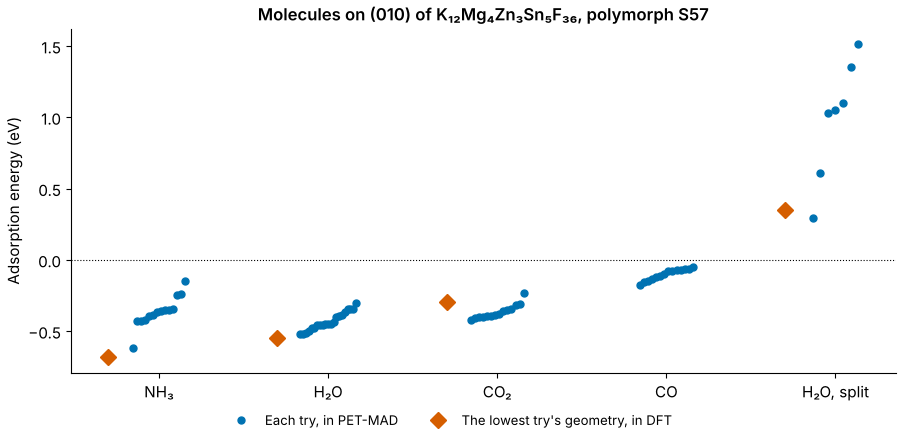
The adsorption energy at the end of each try that counts. Below zero the molecule is bound.

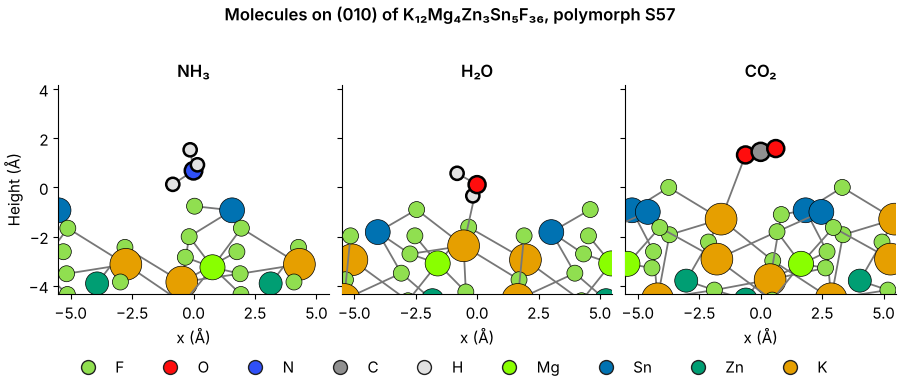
The geometries of the most strongly bound molecules in PET-MAD, seen along y, with a slice of the slab 7.2 Å deep. The molecule's atoms have heavy outlines and are drawn in front, and heights are from the face's outermost atom, which can lie outside the slice.

### Limits

These are static energies at 0 K for one molecule in each cell, with no zero-point energy or entropy. No barrier to splitting was calculated, and a search from random starts can miss the lowest site. Molecules with a spin, such as O₂, were left out, as PET-MAD has none. CO₂ was only started straight, and its lowest try stayed nearly so. Bent and bonded to the face, it might bind far more strongly. Under H₂O, split, an atom of the face moves 2.4 Å.
